# Simulated properties of Dy3V3Pb2F32, polymorph F1

The nominal charges in Dy3V3Pb2F32 are Dy +3, V +5, Pb +4 and F -1. A structure search gave the polymorphs and their orderings their names. “The learned potential” is the interatomic potential of that search. Our DFT code, like VASP, is a plane-wave DFT code. These logs supplement a report on the compound, whose other calculations supply the inputs that aren't derived here.

F1-1, one ordering of polymorph F1, as relaxed in r²SCAN+rVV10 with no U, in fractional coordinates:
P1; a 5.371, b 7.149, c 14.044, α 90.3, β 94.4, γ 101.1
Dy 0.149 0.752 0.816
Dy 0.641 0.551 0.016
Dy 0.226 0.416 0.575
V 0.225 0.766 0.206
V 0.639 0.289 0.368
V 0.863 0.847 0.547
Pb 0.033 0.111 0.999
Pb 0.725 0.228 0.776
F 0.239 0.563 0.268
F 0.518 0.284 0.648
F 0.010 0.232 0.684
F 0.882 0.200 0.324
F 0.354 0.670 0.102
F 0.842 0.297 0.064
F 0.862 0.979 0.844
F 0.641 0.974 0.580
F 0.103 0.054 0.536
F 0.283 0.593 0.701
F 0.088 0.870 0.293
F 0.976 0.644 0.945
F 0.737 0.897 0.027
F 0.447 0.259 0.264
F 0.419 0.001 0.761
F 0.776 0.843 0.428
F 0.484 0.076 0.414
F 0.391 0.389 0.436
F 0.183 0.973 0.129
F 0.849 0.331 0.487
F 0.815 0.526 0.766
F 0.760 0.526 0.345
F 0.098 0.693 0.528
F 0.287 0.971 0.941
F 0.530 0.880 0.241
F 0.456 0.650 0.892
F 0.969 0.843 0.674
F 0.635 0.630 0.564
F 0.574 0.299 0.899
F 0.061 0.311 0.883
F 0.907 0.650 0.150
F 0.341 0.312 0.057
Dy has 7 or 8 F at 2.12–2.50 Å (uncounted ones from 2.59); V has 6 F at 1.70–1.93 Å; Pb has 7 F at 2.05–2.41 Å.
By those neighbours, the Dy polyhedra share corners with one another and form chains; no two V share an anion; the Pb polyhedra share edges with one another and form isolated groups. All the bonds between cations and anions together form sheets.

A calculation below may use another cell or other axes, or relax the structure again.

## Magnetism of Dy3V3Pb2F32, polymorph F1

These runs look for the magnetic ground state. They fix a Hubbard U, try several fillings of the open shells, and go on to compare spin orders where there are any to compare.

Starting structure, polymorph F1 (state F1-1), from a relaxation in r²SCAN+rVV10 that was later run again
atoms  volume (Å³ an atom)
40     13.203

Our DFT code, linear response in r²SCAN+U, polymorph F1, in a first state, with U in = Dy 4.0 eV, cell repeated 2×1×1
Crystal: 80 atoms, lattice volume = 1056.205 Å³
The response gave no U.

Mean energy of the shell's filled levels (eV), polymorph F1, and the U at which r²SCAN+U meets HSE06: U in + (HSE06 − at U in) / (at U in + 1 − at U in)
element  measured from                      HSE06  at U in  at U in + 1  U (eV)
Dy       the mean of the filled F p levels  0.487  -0.227   -0.768       2.68

Our DFT code, linear response in r²SCAN+U, polymorph F1, in the lowest state of the search below, with U in = Dy 2.68 eV, cell repeated 2×1×1
Crystal: 80 atoms, lattice volume = 1056.205 Å³
Dy (atom 35 and its equivalents): n₀ = 9.0110, χ₀ = -0.0189 eV⁻¹, χ = -0.0185 eV⁻¹, U = 1.248 eV
Dy (atom 36 and its equivalents): n₀ = 9.0114, χ₀ = -0.0204 eV⁻¹, χ = -0.0199 eV⁻¹, U = 1.360 eV
Dy (atom 37 and its equivalents): n₀ = 9.0104, χ₀ = -0.0196 eV⁻¹, χ = -0.0192 eV⁻¹, U = 1.219 eV

Mean energy of the shell's filled levels (eV), polymorph F1, and the U at which r²SCAN+U meets HSE06: U in + (HSE06 − at U in) / (at U in + 1 − at U in)
element  measured from                      HSE06  at U in  at U in + 1  U (eV)
Dy       the mean of the filled F p levels  0.487  0.489    -0.051       2.68

U by element, polymorph F1. The U used comes from the state before the last search, as the mean over that element's sites, and the last column is how far it moves when recalculated in that search's lowest state
element  U used (eV)  from              change (eV)
Dy       2.68         matched to HSE06  0.0

Occupation-matrix control in r²SCAN+U, polymorph F1, Dy with 9 electrons: 37 of 37 starts converged (its two orbital bases give 37 distinct high-spin fillings), and the lowest 10 are listed. Heights are counted from the state that the search began with, which lies below them all.

start                                                                above lowest (eV an ion)  gap (eV)  moments (μB)
↑ x3 y3 z3 x(y2-z2) y(z2-x2) z(x2-y2) xyz, ↓ x3 z3                   0.0022                    1.22      Dy |m| 4.90 to 4.91
↑ x3 y3 z3 x(y2-z2) y(z2-x2) z(x2-y2) xyz, ↓ x(y2-z2) xyz            0.0022                    1.22      Dy |m| 4.90 to 4.91
↑ z3 xz2 yz2 z(x2-y2) xyz x(x2-3y2) y(3x2-y2), ↓ xz2 yz2             0.0073                    1.19      Dy |m| 4.90 to 4.91
↑ z3 xz2 yz2 z(x2-y2) xyz x(x2-3y2) y(3x2-y2), ↓ yz2 z(x2-y2)        0.0078                    1.20      Dy |m| 4.90 to 4.91
↑ z3 xz2 yz2 z(x2-y2) xyz x(x2-3y2) y(3x2-y2), ↓ z(x2-y2) y(3x2-y2)  0.0109                    1.20      Dy |m| 4.90 to 4.91
↑ x3 y3 z3 x(y2-z2) y(z2-x2) z(x2-y2) xyz, ↓ y(z2-x2) z(x2-y2)       0.0109                    1.20      Dy |m| 4.90 to 4.91
↑ x3 y3 z3 x(y2-z2) y(z2-x2) z(x2-y2) xyz, ↓ z3 x(y2-z2)             0.0395                    1.22      Dy |m| 4.91 to 4.91
↑ z3 xz2 yz2 z(x2-y2) xyz x(x2-3y2) y(3x2-y2), ↓ z3 x(x2-3y2)        0.0395                    1.22      Dy |m| 4.91 to 4.91
↑ z3 xz2 yz2 z(x2-y2) xyz x(x2-3y2) y(3x2-y2), ↓ z3 yz2              0.0413                    1.14      Dy |m| 4.91 to 4.91
↑ z3 xz2 yz2 z(x2-y2) xyz x(x2-3y2) y(3x2-y2), ↓ xz2 z(x2-y2)        0.0423                    1.18      Dy |m| 4.90 to 4.91

The routes to the ground state at that U, polymorph F1. Each is named for its start, which the run is free to leave. The fillings tried have the nominal charge's count of electrons, or one within an electron of it. Where none of them beat the state that the search began with, an element's lowest filling is that state's
route                          E (eV)         gap (eV)  moments (μB)
lowest of all                  -90391.3757    1.228     Dy +4.91,+4.90,+4.91
each element's lowest filling  -90391.37552   1.229     Dy +4.91,+4.90,+4.91
Our code's search              -90391.3757    1.229     Dy +4.91,+4.90,+4.91
U-ramping                      not converged            none

Unlike fillings after relaxation of the cell and atoms in r²SCAN+U+D4, polymorph F1. The spin orders are calculated on filling 1
state      atoms  volume (Å³ an atom)  space group  E (eV)        gap (eV)  moments (μB)
filling 1  40     13.581               P1           -90393.31191  1.393     Dy +4.92,+4.91,+4.92
filling 2  40     13.582               P1           -90393.29317  1.372     Dy +4.92,+4.90,+4.92
filling 3  40     13.588               P1           -90390.98093  1.616     Dy +0.99,+4.90,+4.91

The same in HSE06+D4, polymorph F1
state      E (eV)        gap (eV)  moments (μB)
filling 1  -90263.4735   2.534     Dy +4.91,+4.91,+4.91
filling 3  -90260.18056  2.779     Dy +0.99,+4.90,+4.91

The primitive cell to which the supercells and wavevectors below refer, and its spins, polymorph F1
a =   5.4322  -0.0304  -0.0039  (Å; length 5.432)
b =  -1.3443   7.0575   0.0039  (Å; length 7.184)
c =  -1.0682  -0.2494  14.1853  (Å; length 14.228)
element  fractional position   moment (μB)
Dy       0.1489 0.7515 0.8153  +4.92
Dy       0.6417 0.5503 0.0153  +4.91
Dy       0.2270 0.4141 0.5763  +4.92

Collinear spin orders in r²SCAN+U, polymorph F1, with the occupation matrices held (which in tests changed such energies by up to about a third): the lowest 14 of 32, each against parallel spins in its own supercell (rows of the matrix on the primitive cell)
supercell    spins   above parallel (meV a primitive cell)  gap (eV)
100/011/002  uudddu  -0.200                                 1.40
100/020/001  uddduu  -0.199                                 1.40
100/010/001  udd     -0.199                                 1.40
100/010/002  uudddu  -0.198                                 1.40
101/010/002  uudddu  -0.186                                 1.40
101/011/002  uudddu  -0.185                                 1.41
100/010/002  uuuddu  -0.163                                 1.40
101/011/002  uudduu  -0.139                                 1.41
101/010/002  uudduu  -0.137                                 1.40
100/010/002  uududd  -0.133                                 1.39
100/010/002  uuuddd  -0.126                                 1.40
100/010/001  udu     -0.126                                 1.40
100/011/002  uuuddd  -0.121                                 1.40
100/020/001  ududud  -0.121                                 1.39

The order that is called the lowest from here on, polymorph F1
udd in 100/010/001
It lies 0.001 meV a primitive cell above uudddu in 100/011/002, and is taken because a near-tie goes to the earlier supercell in a fixed list, and to parallel spins.

Our DFT code, HSE06, polymorph F1, the lowest order, run in supercell 100/010/002
Crystal: 80 atoms, lattice volume = 1086.461 Å³
Magnetization: -10.0000 μB (346.0000 up, 356.0000 down)
Absolute magnetization: 30.1256 μB (∫|ρ↑−ρ↓|, with the PAW one-centre terms)
E sigma→0 (E₀):  -180519.086925 eV

Our DFT code, HSE06, polymorph F1, a rival (uudddu in 100/010/002), run in supercell 100/010/002
Crystal: 80 atoms, lattice volume = 1086.461 Å³
Magnetization: 0.0000 μB (351.0000 up, 351.0000 down)
Absolute magnetization: 30.1256 μB (∫|ρ↑−ρ↓|, with the PAW one-centre terms)
E sigma→0 (E₀):  -180519.086925 eV

That rival above the lowest order, polymorph F1. It is the closest among the orders that fit one supercell with the lowest, kept their moments before the hybrid and differ from it in the fitted pairs' alignments. The hybrid's difference is rounded to a hundredth of a meV
functional  meV a primitive cell
r²SCAN+U    0.000
HSE06       0.000
other orders that lie below that rival in r²SCAN+U and weren't run in HSE06: 2, the nearest within 0.000 meV of the lowest

Classical Monte Carlo on the fitted couplings, without anisotropy, polymorph F1. Those that aren't determined keep the damped fit's own values. The order parameter m is the root of the spins' share in their strongest wavevector, and the other columns are the largest cell's. χ is from the net moment's mean square with nothing subtracted, so in a cell with a net moment it grows with the cell
T (K)    m, 288 spins  m, 1152 spins  m, 3456 spins  C (k_B a spin)  χ (μB/T a spin)  net moment / saturation  wavevector
0.00771  0.740         0.664          0.640          0.81            261              0.010                    0 0.5 0.333
0.0102   0.608         0.624          0.603          0.95            286              0.011                    0 0.5 0.5
0.0136   0.586         0.527          0.413          1.03            550              0.018                    0 0.5 0.5
0.018    0.518         0.455          0.310          1.04            290              0.015                    0 0.5 0.5
0.0239   0.497         0.381          0.294          1.05            279              0.017                    0 0.5 0.333
0.0317   0.457         0.340          0.228          0.97            250              0.019                    0 0.417 0
0.0421   0.448         0.299          0.197          1.07            156              0.017                    0 0.417 0.667

Peaks in that Monte Carlo, polymorph F1
spins  peak of m's variance (K)  maximum of smoothed C (K)  its height (k_B a spin)
288    0.01                      0.0118                     1.12
1152   0.01                      0.06                       1.16
3456   0.02                      0.0421                     1.08
peak of m's variance for 8 sets of couplings drawn from the fit's errors, each cooled through half as many temperatures, 288 spins (K): 0.1, 0.02, 0.07, 0.09, 0.11, 0.01, 0.03, 0.09
their standard deviation (K): 0.04
m at the lowest temperature (0.00771 K), from the smallest cell to the largest: 0.740, 0.664, 0.640
the largest cell's strongest wavevector at the 14 temperatures below the peak: 0 0.5 0.5 at 7; 0 0.5 0.333 at 5; 0 0.5 0.167 at 2
its highest m there: 0.656, too low to establish an order with one wavevector

The lowest order after its own relaxation in r²SCAN+U+D4, polymorph F1
state         atoms  volume (Å³ an atom)  space group  E (eV)        gap (eV)  moments (μB)
lowest order  40     13.581               P1           -90393.31212  1.4       Dy +4.92,-4.91,-4.92



Our DFT code, the run with spin–orbit coupling, polymorph F1. Fully relativistic potentials give this energy a zero of its own.
r²SCAN+U gives a shell that isn't half full too little orbital moment, in an f shell by several times, so its orbital and total moments here are unreliable
Magnetization: |M| = 4.9524 μB,  M = (-4.9524, +0.0003, +0.0038) μB
E sigma→0 (E₀):  -90259.099821 eV
--- Hubbard shell moments (per corrected site; Tr N in electrons; μ in μ_B) ---
  shell 0 (Dy): Tr N=9.0066  μ_S=(+4.8744, +0.0007, +0.0003)  μ_L=(+0.8052, +0.0135, +0.0070)  μ=(+5.6796, +0.0142, +0.0073)
  shell 1 (Dy): Tr N=9.0111  μ_S=(-4.8672, -0.0005, +0.0021)  μ_L=(-0.6698, -0.0026, +0.0343)  μ=(-5.5370, -0.0030, +0.0364)
  shell 2 (Dy): Tr N=9.0095  μ_S=(-4.8694, +0.0001, +0.0015)  μ_L=(-0.7874, -0.0049, +0.0264)  μ=(-5.6568, -0.0049, +0.0279)

Our DFT code, high-frequency dielectric response in HSE06, polymorph F1
The run left the spins that it started with, so it sets no share of exact exchange, and the final method is HSE06+D4.

On the structure relaxed in HSE06+D4, polymorph F1 (40 atoms, P1, 14.042 Å³ an atom). The gaps are between the points of a coarse k-mesh, and so are upper limits
method and order          E (eV)        gap (eV)  net moment (μB)  moments (μB)
HSE06+D4, lowest order    -90260.32481  3.164     -9.0             Dy +0.99,-4.90,-4.92
HSE06+D4, parallel spins  -90261.44951  2.711     13.0             Dy +4.92,+2.94,+4.92
runs in which some moments turned over or changed size, to under a third, and which so ended in another state than they started in: the first row
runs in which an ion fell to a lower spin than it had in that relaxation, so that their energies don't compare spin orders: the first row; the second row

The lowest order's own cell after that relaxation, and its moments over 0.3 μB, polymorph F1
a =   5.4527   0.0069   0.0191  (Å; length 5.453)
b =  -1.3010   7.0739  -0.0090  (Å; length 7.193)
c =  -1.0137  -0.2721  14.5548  (Å; length 14.593)
element  fractional position   moment (μB)
Dy       0.1418 0.7561 0.8121  +4.92
Dy       0.6411 0.5618 0.0071  -4.90
Dy       0.2285 0.4090 0.5823  -4.92

Our DFT code, HSE06+D4, polymorph F1: the lowest order once more, with slower mixing and whole bands filled, since none of the final hybrid runs ended in it. It is on the structure that r²SCAN+U+D4 relaxed, at 500 eV and on a 2×2×1 k-mesh
Crystal: 40 atoms, lattice volume = 543.230 Å³
Magnetization: -5.0000 μB (173.0000 up, 178.0000 down)
Absolute magnetization: 15.0628 μB (∫|ρ↑−ρ↓|, with the PAW one-centre terms)
E sigma→0 (E₀):  -90263.473596 eV
gap on that mesh (eV): 2.538
element  moment in r²SCAN+U (μB)  in HSE06 (μB)
Dy       +4.92                    +4.91
Dy       -4.91                    -4.91
Dy       -4.92                    -4.91
this energy is below that of the earlier row "HSE06+D4, lowest order", so that run had converged to an excited state, and isn't the hybrid's ground state

### Limits

An order is the lowest only among the collinear ones that were tried, and on the one state of the open shells that they started from. Any temperature is for classical spins with fitted couplings. For an open f shell that isn't half filled, those leave out the shell's large anisotropy, and the temperature is no prediction.

## Charges and bonding of Dy3V3Pb2F32 in polymorph F1

Values are for ordering F1-1 (P1) alone. It stands for 100% of this polymorph's weight at 300 K, which includes any orderings that have no DFT of their own.

Bader's analysis divides space at the surfaces across which the electron density has no gradient, so that each nucleus has a basin. The basins were found in the density of all electrons, rebuilt from the projector-augmented waves, with the weights of Yu and Trinkle in critic2. The smooth valence density was then added up in them, since a grid can't resolve the cusps at the nuclei.

The cell has 40 atoms, and these vectors in Å, which fix the axes x, y and z and all fractional coordinates: a₁ = (5.3715, -0.0006, 0.0002); a₂ = (-1.3752, 7.0151, 0.0000); a₃ = (-1.0736, -0.2855, 14.0000). The 4f electrons of Dy are kept in the core, so their levels, moments and transitions are left out. The density is that of r²SCAN+rVV10 in VASP at 600 eV, on a 5×4×2 mesh of k-points, and is tabulated on a grid of 80×108×216 points.

```
       N       E                     dE             d eps       ncg     rms          rms(c)
DAV:   1    -0.471333307401E+03   -0.47133E+03   -0.68554E+00 13048   0.208E+01    0.430E+00
DAV:   2    -0.471429996971E+03   -0.96690E-01   -0.12109E+00 16080   0.974E+00    0.240E+00
DAV:   3    -0.471411705731E+03    0.18291E-01   -0.14526E-01 16296   0.640E+00    0.178E+00
DAV:   4    -0.471391167350E+03    0.20538E-01   -0.42404E-02 16888   0.316E+00    0.615E-01
DAV:   5    -0.471391395222E+03   -0.22787E-03   -0.89061E-03 16408   0.781E-01    0.266E-01
DAV:   6    -0.471391291240E+03    0.10398E-03   -0.33378E-03 17024   0.508E-01    0.843E-02
DAV:   7    -0.471391248417E+03    0.42823E-04   -0.50613E-04 15592   0.283E-01    0.601E-02
DAV:   8    -0.471391204694E+03    0.43723E-04   -0.32811E-05  8000   0.126E-01    0.295E-02
DAV:   9    -0.471391178437E+03    0.26257E-04   -0.66569E-05  9664   0.101E-01    0.131E-02
DAV:  10    -0.471391176298E+03    0.21385E-05   -0.44187E-05  7624   0.583E-02
   1 F= -.47139118E+03 E0= -.47139118E+03  d E =-.465190E-27
```

This is critic2's table, with the atoms in order of atomic number. Volumes are in bohr³, each of 0.14818 Å³. The last column has the valence electrons in each basin, and the columns cp, ncp and mult, which label the sites, aren't used. Nor are Pop and Lap, the sums of the whole density and its Laplacian, which the cusps spoil.

```
* Integrated atomic properties
# Integrable properties 1 to 4
# Id   cp   ncp   Name  Z   mult     Volume            Pop             Lap          electrons
  1    1    1      F    9   --   1.05281061E+02  9.53024878E+00 -4.02165438E-02  7.47225107E+00
  2    2    2      F    9   --   8.82747033E+01  9.66828129E+00  2.25848532E-01  7.68979242E+00
  3    3    3      F    9   --   8.79982380E+01  9.75322021E+00 -3.45111193E-01  7.67825611E+00
  4    4    4      F    9   --   1.10693737E+02  9.43851782E+00 -7.42288852E-02  7.48366865E+00
  5    5    5      F    9   --   8.95166114E+01  9.65189875E+00  1.60156501E-01  7.65618237E+00
  6    6    6      F    9   --   1.12547699E+02  9.66610210E+00 -7.88829851E-01  7.66605444E+00
  7    7    7      F    9   --   8.87433429E+01  9.76552400E+00  1.61291422E+00  7.71318224E+00
  8    8    8      F    9   --   9.04724350E+01  9.50319574E+00  4.87525738E-01  7.48685593E+00
  9    9    9      F    9   --   8.94452516E+01  9.59082795E+00 -1.87635503E+00  7.57327934E+00
  10   10   10     F    9   --   9.91166872E+01  9.73523875E+00 -3.91122561E-02  7.74774723E+00
  11   11   11     F    9   --   9.99988178E+01  9.58474804E+00  4.92468731E-02  7.46137230E+00
  12   12   12     F    9   --   8.56925941E+01  9.76346215E+00  2.42655360E-01  7.74713776E+00
  13   13   13     F    9   --   9.44740707E+01  9.92113727E+00  1.15831256E-01  7.64246512E+00
  14   14   14     F    9   --   1.06135204E+02  9.59516198E+00  9.37895872E-02  7.48526670E+00
  15   15   15     F    9   --   9.47490101E+01  9.65010864E+00 -1.79925770E-01  7.67144792E+00
  16   16   16     F    9   --   9.27266212E+01  9.47292207E+00 -3.41858035E-01  7.45569818E+00
  17   17   17     F    9   --   9.23590474E+01  9.46533318E+00  1.05071745E-02  7.51040803E+00
  18   18   18     F    9   --   9.50047911E+01  9.71982736E+00  1.19587625E-01  7.69062463E+00
  19   19   19     F    9   --   9.55345653E+01  9.63673011E+00 -6.59814421E-02  7.64949142E+00
  20   20   20     F    9   --   8.72096363E+01  9.73777180E+00 -5.40610791E-01  7.69849939E+00
  21   21   21     F    9   --   8.93452413E+01  9.69373891E+00 -3.77397960E-01  7.68769467E+00
  22   22   22     F    9   --   9.79306538E+01  9.49166476E+00  1.25626060E-01  7.51753247E+00
  23   23   23     F    9   --   1.01103737E+02  9.81542961E+00  2.37617067E+00  7.65601969E+00
  24   24   24     F    9   --   8.58990880E+01  9.73177550E+00  2.46903390E-01  7.64920374E+00
  25   25   25     F    9   --   1.03168116E+02  9.48457776E+00 -2.04533538E-02  7.47531953E+00
  26   26   26     F    9   --   9.19283922E+01  9.71363030E+00 -1.63479644E-01  7.73423635E+00
  27   27   27     F    9   --   8.43454613E+01  9.59950584E+00  6.22296905E-02  7.64302445E+00
  28   28   28     F    9   --   8.77684080E+01  9.77990335E+00  2.81638698E-01  7.61637347E+00
  29   29   29     F    9   --   8.66906251E+01  9.69082220E+00  5.67417771E-01  7.68096336E+00
  30   30   30     F    9   --   8.58340027E+01  9.64976409E+00 -3.08926100E-01  7.66699003E+00
  31   31   31     F    9   --   9.48337977E+01  9.60054286E+00 -3.34223838E-02  7.65423745E+00
  32   32   32     F    9   --   9.51848189E+01  9.63092738E+00  6.14506062E-02  7.67399688E+00
  33   33   33     V    23  --   3.96148959E+01  1.99920302E+01 -6.76440603E-02  1.03976248E+01
  34   34   34     V    23  --   3.97915314E+01  2.01473767E+01  1.90626129E-02  1.04067563E+01
  35   35   35     V    23  --   3.92607943E+01  2.00420724E+01 -8.16792505E-02  1.03935677E+01
  36   36   36     Dy   66  --   8.53097395E+01  6.42296696E+01 -1.52160526E+00  6.68265479E+00
  37   37   37     Dy   66  --   8.69839339E+01  5.92314798E+01 -1.69736801E-01  6.67440824E+00
  38   38   38     Dy   66  --   8.84460231E+01  7.49954964E+01 -3.75671799E-01  6.66292796E+00
  39   39   39     Pb   82  --   8.58827036E+01  7.82771813E+01 -3.70537439E-01  1.34866936E+01
  40   40   40     Pb   82  --   8.46355626E+01  7.62820591E+01  9.24221484E-01  1.34601015E+01
------------------------------------------------------------------------------------------------
  Sum                            3.55993165E+03  7.21929906E+02  2.98743252E-11  3.22000008E+02
```

critic2 took 6.7 s, reading the grids included, with 16 threads (Intel(R) Xeon(R) Processor @ 2.80GHz).

The basins hold 322.000 of the cell's 322 valence electrons, and fill 527.53 of its 527.53 Å³. An atom's charge is the valence count that the calculation gives it, less the electrons N in its basin. Its radius is that of a sphere of the basin's volume.

| Site | Atoms | Fractional position | Valence | N | Charge (e) | Volume (Å³) | Radius (Å) |
| --- | --- | --- | --- | --- | --- | --- | --- |
| Dy1 | 1 | 0.149 0.752 0.816 | 9 | 6.683 | +2.317 | 12.64 | 1.45 |
| Dy2 | 1 | 0.641 0.551 0.016 | 9 | 6.674 | +2.326 | 12.89 | 1.45 |
| Dy3 | 1 | 0.226 0.416 0.575 | 9 | 6.663 | +2.337 | 13.11 | 1.46 |
| V1 | 1 | 0.225 0.766 0.206 | 13 | 10.398 | +2.602 | 5.87 | 1.12 |
| V2 | 1 | 0.639 0.289 0.368 | 13 | 10.407 | +2.593 | 5.90 | 1.12 |
| V3 | 1 | 0.863 0.847 0.547 | 13 | 10.394 | +2.606 | 5.82 | 1.12 |
| Pb1 | 1 | 0.033 0.111 0.999 | 16 | 13.487 | +2.513 | 12.73 | 1.45 |
| Pb2 | 1 | 0.725 0.228 0.776 | 16 | 13.460 | +2.540 | 12.54 | 1.44 |
| F1 | 1 | 0.239 0.563 0.268 | 7 | 7.472 | -0.472 | 15.60 | 1.55 |
| F2 | 1 | 0.518 0.284 0.648 | 7 | 7.690 | -0.690 | 13.08 | 1.46 |
| F3 | 1 | 0.010 0.232 0.684 | 7 | 7.678 | -0.678 | 13.04 | 1.46 |
| F4 | 1 | 0.882 0.200 0.324 | 7 | 7.484 | -0.484 | 16.40 | 1.58 |
| F5 | 1 | 0.354 0.670 0.102 | 7 | 7.656 | -0.656 | 13.27 | 1.47 |
| F6 | 1 | 0.842 0.297 0.064 | 7 | 7.666 | -0.666 | 16.68 | 1.58 |
| F7 | 1 | 0.862 0.979 0.844 | 7 | 7.713 | -0.713 | 13.15 | 1.46 |
| F8 | 1 | 0.641 0.974 0.580 | 7 | 7.487 | -0.487 | 13.41 | 1.47 |
| F9 | 1 | 0.103 0.054 0.536 | 7 | 7.573 | -0.573 | 13.25 | 1.47 |
| F10 | 1 | 0.283 0.593 0.701 | 7 | 7.748 | -0.748 | 14.69 | 1.52 |
| F11 | 1 | 0.088 0.870 0.293 | 7 | 7.461 | -0.461 | 14.82 | 1.52 |
| F12 | 1 | 0.976 0.644 0.945 | 7 | 7.747 | -0.747 | 12.70 | 1.45 |
| F13 | 1 | 0.737 0.897 0.027 | 7 | 7.643 | -0.643 | 14.00 | 1.50 |
| F14 | 1 | 0.447 0.259 0.264 | 7 | 7.485 | -0.485 | 15.73 | 1.55 |
| F15 | 1 | 0.419 0.001 0.761 | 7 | 7.671 | -0.671 | 14.04 | 1.50 |
| F16 | 1 | 0.776 0.843 0.428 | 7 | 7.456 | -0.456 | 13.74 | 1.49 |
| F17 | 1 | 0.484 0.076 0.414 | 7 | 7.510 | -0.510 | 13.69 | 1.48 |
| F18 | 1 | 0.391 0.389 0.436 | 7 | 7.691 | -0.691 | 14.08 | 1.50 |
| F19 | 1 | 0.183 0.973 0.129 | 7 | 7.649 | -0.649 | 14.16 | 1.50 |
| F20 | 1 | 0.849 0.331 0.487 | 7 | 7.699 | -0.699 | 12.92 | 1.46 |
| F21 | 1 | 0.815 0.526 0.766 | 7 | 7.688 | -0.688 | 13.24 | 1.47 |
| F22 | 1 | 0.760 0.526 0.345 | 7 | 7.518 | -0.518 | 14.51 | 1.51 |
| F23 | 1 | 0.098 0.693 0.528 | 7 | 7.656 | -0.656 | 14.98 | 1.53 |
| F24 | 1 | 0.287 0.971 0.941 | 7 | 7.649 | -0.649 | 12.73 | 1.45 |
| F25 | 1 | 0.530 0.880 0.241 | 7 | 7.475 | -0.475 | 15.29 | 1.54 |
| F26 | 1 | 0.456 0.650 0.892 | 7 | 7.734 | -0.734 | 13.62 | 1.48 |
| F27 | 1 | 0.969 0.843 0.674 | 7 | 7.643 | -0.643 | 12.50 | 1.44 |
| F28 | 1 | 0.635 0.630 0.564 | 7 | 7.616 | -0.616 | 13.01 | 1.46 |
| F29 | 1 | 0.574 0.299 0.899 | 7 | 7.681 | -0.681 | 12.85 | 1.45 |
| F30 | 1 | 0.061 0.311 0.883 | 7 | 7.667 | -0.667 | 12.72 | 1.45 |
| F31 | 1 | 0.907 0.650 0.150 | 7 | 7.654 | -0.654 | 14.05 | 1.50 |
| F32 | 1 | 0.341 0.312 0.057 | 7 | 7.674 | -0.674 | 14.10 | 1.50 |

For an error bar the charges were found again in r²SCAN with lighter settings: 500 eV, a 2×2×1 mesh, a grid of 64×90×180 points and no rVV10.

```
* Integrated atomic properties
# Integrable properties 1 to 4
# Id   cp   ncp   Name  Z   mult     Volume            Pop             Lap          electrons
  1    1    1      F    9   --   1.05293873E+02  9.41103133E+00  1.04885051E-01  7.46965409E+00
  2    2    2      F    9   --   8.82636130E+01  9.60957195E+00  3.66104766E-01  7.69025328E+00
  3    3    3      F    9   --   8.79046538E+01  9.67783646E+00  2.78387088E-01  7.67797961E+00
  4    4    4      F    9   --   1.10714941E+02  9.38878836E+00  8.14257498E-01  7.48119556E+00
  5    5    5      F    9   --   8.93700868E+01  9.56245501E+00  1.32635564E-01  7.65510804E+00
  6    6    6      F    9   --   1.12465760E+02  9.64385855E+00 -1.35734541E+00  7.66611797E+00
  7    7    7      F    9   --   8.86780549E+01  9.96449661E+00 -1.31746779E+00  7.71394461E+00
  8    8    8      F    9   --   9.05978137E+01  9.46493839E+00  2.43032386E-01  7.48428429E+00
  9    9    9      F    9   --   8.94598626E+01  9.47776921E+00 -3.50199205E-01  7.57057041E+00
  10   10   10     F    9   --   9.89479333E+01  9.77904685E+00 -2.21371509E-01  7.74813377E+00
  11   11   11     F    9   --   9.97070294E+01  9.34605447E+00  1.47301644E-01  7.45804356E+00
  12   12   12     F    9   --   8.56946167E+01  9.74301636E+00  2.34150226E+00  7.74765539E+00
  13   13   13     F    9   --   9.44352679E+01  9.77753857E+00 -2.41033732E-01  7.64245160E+00
  14   14   14     F    9   --   1.05920860E+02  9.34728128E+00  1.49156401E-02  7.48219435E+00
  15   15   15     F    9   --   9.46777073E+01  9.87907467E+00 -1.77779064E-01  7.67140744E+00
  16   16   16     F    9   --   9.28414926E+01  9.52606819E+00 -1.67487289E-01  7.45313640E+00
  17   17   17     F    9   --   9.24374664E+01  9.52379354E+00 -2.44050879E-01  7.50852614E+00
  18   18   18     F    9   --   9.48990097E+01  9.73912564E+00  4.48552328E-02  7.69111488E+00
  19   19   19     F    9   --   9.58484464E+01  9.58674904E+00 -2.52623535E-01  7.65016228E+00
  20   20   20     F    9   --   8.70307869E+01  9.64453150E+00 -3.30108515E-01  7.69804251E+00
  21   21   21     F    9   --   8.92361002E+01  9.69834858E+00  2.17933289E-01  7.68769047E+00
  22   22   22     F    9   --   9.78996177E+01  9.43561745E+00 -2.52322735E-01  7.51543454E+00
  23   23   23     F    9   --   1.01309072E+02  9.66668324E+00 -3.82316934E-01  7.65591478E+00
  24   24   24     F    9   --   8.57681308E+01  9.52535572E+00  5.13827097E-01  7.64883706E+00
  25   25   25     F    9   --   1.02953432E+02  9.56608705E+00 -2.37868271E-02  7.47205010E+00
  26   26   26     F    9   --   9.18160152E+01  9.65499354E+00 -2.49861248E-01  7.73443539E+00
  27   27   27     F    9   --   8.44353738E+01  9.79011541E+00  3.25684321E-01  7.64259238E+00
  28   28   28     F    9   --   8.76318581E+01  9.51806053E+00  1.18249692E-01  7.61385104E+00
  29   29   29     F    9   --   8.64987757E+01  9.81420864E+00  7.12181210E-01  7.68048825E+00
  30   30   30     F    9   --   8.57619805E+01  1.03159493E+01 -5.25752564E-01  7.66733863E+00
  31   31   31     F    9   --   9.46198616E+01  9.69116420E+00  2.98735510E-01  7.65313671E+00
  32   32   32     F    9   --   9.52955528E+01  9.78795459E+00  1.16968201E-01  7.67440345E+00
  33   33   33     V    23  --   3.97312580E+01  2.00619780E+01 -1.74823795E-01  1.04094177E+01
  34   34   34     V    23  --   3.99382984E+01  2.12368141E+01 -4.73050538E-01  1.04186068E+01
  35   35   35     V    23  --   3.93766490E+01  1.94840917E+01 -1.13999205E-01  1.04052001E+01
  36   36   36     Dy   66  --   8.55359994E+01  5.94666322E+01  9.33163261E-01  6.68096387E+00
  37   37   37     Dy   66  --   8.72222558E+01  6.37551774E+01 -6.28076714E-01  6.67319111E+00
  38   38   38     Dy   66  --   8.87301700E+01  5.69044586E+01  3.70020465E-01  6.66197710E+00
  39   39   39     Pb   82  --   8.61385351E+01  9.73312783E+01 -6.39708606E-01  1.34858059E+01
  40   40   40     Pb   82  --   8.48434401E+01  7.22755251E+01  2.85259130E-02  1.34586937E+01
------------------------------------------------------------------------------------------------
  Sum                            3.55993165E+03  7.19073520E+02 -1.53270105E-12  3.22000005E+02
```

critic2 took 3.0 s, reading the grids included, with 16 threads (Intel(R) Xeon(R) Processor).

Then they were found with those settings in the hybrid HSE06.

```
       N       E                     dE             d eps       ncg     rms          rms(c)
DAV:   1    -0.287206688310E+03   -0.28721E+03   -0.73422E+00  2325   0.360E+01    0.462E+00
DAV:   2    -0.286909247813E+03    0.29744E+00   -0.10258E+00  2730   0.104E+01    0.255E+00
DAV:   3    -0.286928829244E+03   -0.19581E-01   -0.17798E-01  2685   0.536E+00    0.244E+00
DAV:   4    -0.286901172174E+03    0.27657E-01   -0.44657E-02  2580   0.266E+00    0.167E+00
DAV:   5    -0.286896698131E+03    0.44740E-02   -0.29516E-02  2655   0.171E+00    0.109E+00
DAV:   6    -0.286894482762E+03    0.22154E-02   -0.36352E-03  1320   0.783E-01    0.803E-01
DAV:   7    -0.286893327571E+03    0.11552E-02   -0.16699E-03  1050   0.534E-01    0.610E-01
DAV:   8    -0.286892958794E+03    0.36878E-03   -0.13138E-03   930   0.368E-01    0.466E-01
DAV:   9    -0.286892764842E+03    0.19395E-03   -0.86349E-04   900   0.311E-01    0.351E-01
DAV:  10    -0.286892700106E+03    0.64736E-04   -0.61772E-04   900   0.284E-01    0.263E-01
DAV:  11    -0.286892685073E+03    0.15033E-04   -0.50354E-04   900   0.245E-01    0.199E-01
DAV:  12    -0.286892691802E+03   -0.67285E-05   -0.38376E-04   900   0.231E-01    0.151E-01
DAV:  13    -0.286892702551E+03   -0.10749E-04   -0.28303E-04   900   0.205E-01    0.115E-01
DAV:  14    -0.286892715435E+03   -0.12884E-04   -0.22136E-04   900   0.178E-01
   1 F= -.28689272E+03 E0= -.28689272E+03  d E =-.300998-129
```

```
* Integrated atomic properties
# Integrable properties 1 to 4
# Id   cp   ncp   Name  Z   mult     Volume            Pop             Lap          electrons
  1    1    1      F    9   --   1.05489186E+02  9.42877085E+00  1.18214723E-01  7.48692268E+00
  2    2    2      F    9   --   8.85259983E+01  9.62044520E+00  3.85089102E-01  7.70113370E+00
  3    3    3      F    9   --   8.81957438E+01  9.68764110E+00  3.20360137E-01  7.68790915E+00
  4    4    4      F    9   --   1.10986697E+02  9.40666926E+00  7.93325214E-01  7.49867424E+00
  5    5    5      F    9   --   8.93924032E+01  9.57726069E+00  1.32429477E-01  7.66968289E+00
  6    6    6      F    9   --   1.12940637E+02  9.65537630E+00 -1.31605287E+00  7.67727433E+00
  7    7    7      F    9   --   8.91676641E+01  9.97920120E+00 -1.25501882E+00  7.72878737E+00
  8    8    8      F    9   --   9.08019813E+01  9.48126041E+00  2.30393879E-01  7.50080876E+00
  9    9    9      F    9   --   8.95811494E+01  9.49446253E+00 -3.73212515E-01  7.58731958E+00
  10   10   10     F    9   --   9.90905266E+01  9.78810660E+00 -2.17540359E-01  7.75737604E+00
  11   11   11     F    9   --   9.98045778E+01  9.36403353E+00  1.21532975E-01  7.47560330E+00
  12   12   12     F    9   --   8.58119980E+01  9.75101243E+00  1.87206744E+00  7.75564179E+00
  13   13   13     F    9   --   9.47338731E+01  9.78801856E+00  1.05429563E-01  7.65282459E+00
  14   14   14     F    9   --   1.06102628E+02  9.36502841E+00  4.68583651E-02  7.49957975E+00
  15   15   15     F    9   --   9.49992863E+01  9.88920411E+00 -1.63903951E-01  7.68172999E+00
  16   16   16     F    9   --   9.29325367E+01  9.54276728E+00 -1.45311908E-01  7.46993823E+00
  17   17   17     F    9   --   9.25346976E+01  9.54277912E+00 -2.33520850E-01  7.52738901E+00
  18   18   18     F    9   --   9.48274138E+01  9.75300734E+00  3.80358263E-02  7.70456964E+00
  19   19   19     F    9   --   9.60780017E+01  9.60431111E+00 -2.51717949E-01  7.66733605E+00
  20   20   20     F    9   --   8.70323421E+01  9.65867851E+00 -3.36476313E-01  7.71188257E+00
  21   21   21     F    9   --   8.95178881E+01  9.70871591E+00  1.56225252E-01  7.69812715E+00
  22   22   22     F    9   --   9.79790577E+01  9.45408253E+00 -3.23539999E-01  7.53367740E+00
  23   23   23     F    9   --   1.01478178E+02  9.68161616E+00 -3.42695783E-01  7.67088115E+00
  24   24   24     F    9   --   8.60825261E+01  9.53587391E+00  3.36133328E-01  7.65920093E+00
  25   25   25     F    9   --   1.03177341E+02  9.58382054E+00 -3.69327049E-02  7.48944669E+00
  26   26   26     F    9   --   9.18817247E+01  9.66339225E+00 -2.50833795E-01  7.74281602E+00
  27   27   27     F    9   --   8.44994472E+01  9.80474606E+00  3.17548887E-01  7.65741553E+00
  28   28   28     F    9   --   8.77016410E+01  9.53363918E+00  1.13229641E-01  7.62954405E+00
  29   29   29     F    9   --   8.69183838E+01  9.82426506E+00  6.38451814E-01  7.69065561E+00
  30   30   30     F    9   --   8.63175761E+01  1.03308456E+01 -4.52702891E-01  7.68245898E+00
  31   31   31     F    9   --   9.46542390E+01  9.70602735E+00  2.98754015E-01  7.66767832E+00
  32   32   32     F    9   --   9.54618850E+01  9.79867996E+00  8.20090999E-02  7.68486175E+00
  33   33   33     V    23  --   3.92485209E+01  1.99687742E+01 -1.55380046E-01  1.03161629E+01
  34   34   34     V    23  --   3.94690887E+01  2.11464883E+01 -3.62225529E-01  1.03270508E+01
  35   35   35     V    23  --   3.88931607E+01  1.93884491E+01 -1.48902953E-01  1.03098497E+01
  36   36   36     Dy   66  --   8.53274452E+01  5.94483083E+01  9.10142131E-01  6.66328484E+00
  37   37   37     Dy   66  --   8.69836637E+01  6.37360053E+01 -6.27211208E-01  6.65467725E+00
  38   38   38     Dy   66  --   8.85045096E+01  5.68844912E+01  3.54579738E-01  6.64287398E+00
  39   39   39     Pb   82  --   8.40208079E+01  9.72746742E+01 -4.98754597E-01  1.34312911E+01
  40   40   40     Pb   82  --   8.27852272E+01  7.22216010E+01  1.21124442E-01  1.34056672E+01
------------------------------------------------------------------------------------------------
  Sum                            3.55993165E+03  7.19072531E+02  2.91261598E-11  3.22000005E+02
```

The error bar is the root of the sum of the squares of the two changes in each element's mean. It covers the settings and the choice between these two functionals, and not the choice of how to divide space.

| Element | First run (e) | Lighter settings (e) | HSE06 (e) | ± |
| --- | --- | --- | --- | --- |
| Dy | +2.327 | +2.328 | +2.346 | 0.018 |
| V | +2.601 | +2.589 | +2.682 | 0.094 |
| Pb | +2.527 | +2.528 | +2.582 | 0.054 |
| F | -0.620 | -0.619 | -0.633 | 0.014 |

Hirshfeld's rule divides space otherwise. It shares the density at each point among the atoms in proportion to their free, neutral densities, and usually gives smaller charges. Here it was applied to the smooth valence density of the first run.

```
* Integrated atomic properties
# Integrable properties 1 to 4
# Id   cp   ncp   Name  Z   mult     Volume            Pop             Lap          electrons
  1    1    1      F    9   --   7.62774815E+01  9.16709972E+00 -1.51402612E+00  7.10982266E+00
  2    2    2      F    9   --   6.19014761E+01  9.20277137E+00 -1.97062183E+00  7.21696526E+00
  3    3    3      F    9   --   6.10755704E+01  9.27377370E+00 -2.03405889E+00  7.19242916E+00
  4    4    4      F    9   --   8.18337216E+01  9.08027243E+00 -1.46219548E+00  7.12610096E+00
  5    5    5      F    9   --   6.18127702E+01  9.18024079E+00 -2.00316244E+00  7.18215690E+00
  6    6    6      F    9   --   7.33624233E+01  9.21039394E+00 -1.90420934E+00  7.20491867E+00
  7    7    7      F    9   --   6.01648584E+01  9.25730838E+00 -2.15406666E+00  7.20156858E+00
  8    8    8      F    9   --   6.81327256E+01  9.12989324E+00 -1.57022354E+00  7.11426884E+00
  9    9    9      F    9   --   6.52150602E+01  9.16272281E+00 -1.83164400E+00  7.14489146E+00
  10   10   10     F    9   --   6.51489785E+01  9.26912554E+00 -1.94714837E+00  7.27284973E+00
  11   11   11     F    9   --   7.63529827E+01  9.23846124E+00 -1.42448576E+00  7.11580297E+00
  12   12   12     F    9   --   5.95916333E+01  9.28809795E+00 -2.01336036E+00  7.26176284E+00
  13   13   13     F    9   --   6.64945123E+01  9.47276038E+00 -1.91157489E+00  7.18890884E+00
  14   14   14     F    9   --   7.83734825E+01  9.23586632E+00 -1.48892278E+00  7.12666902E+00
  15   15   15     F    9   --   6.46691702E+01  9.18729157E+00 -1.97169808E+00  7.20184056E+00
  16   16   16     F    9   --   7.09257293E+01  9.12373167E+00 -1.43402217E+00  7.10725579E+00
  17   17   17     F    9   --   7.02395439E+01  9.10197884E+00 -1.50931716E+00  7.14776225E+00
  18   18   18     F    9   --   6.44607660E+01  9.24830745E+00 -1.97869054E+00  7.21562541E+00
  19   19   19     F    9   --   6.54516651E+01  9.16364869E+00 -2.01083384E+00  7.17533691E+00
  20   20   20     F    9   --   6.08331987E+01  9.25715027E+00 -2.03861679E+00  7.21505316E+00
  21   21   21     F    9   --   6.18414597E+01  9.21317611E+00 -2.04594269E+00  7.20071475E+00
  22   22   22     F    9   --   7.25265435E+01  9.12325126E+00 -1.52765449E+00  7.14983458E+00
  23   23   23     F    9   --   6.69761842E+01  9.34296359E+00 -2.00703325E+00  7.18130072E+00
  24   24   24     F    9   --   6.23415970E+01  9.27451240E+00 -1.93307887E+00  7.18601851E+00
  25   25   25     F    9   --   7.70595265E+01  9.12582787E+00 -1.50045588E+00  7.11728707E+00
  26   26   26     F    9   --   6.26886350E+01  9.24595228E+00 -1.97857438E+00  7.25627900E+00
  27   27   27     F    9   --   5.96138201E+01  9.13583343E+00 -1.98511579E+00  7.17667438E+00
  28   28   28     F    9   --   6.19537416E+01  9.32558965E+00 -1.97041677E+00  7.16091960E+00
  29   29   29     F    9   --   6.08307048E+01  9.21671316E+00 -1.99686319E+00  7.20167305E+00
  30   30   30     F    9   --   6.04867628E+01  9.15915315E+00 -2.09067009E+00  7.17262111E+00
  31   31   31     F    9   --   6.50085040E+01  9.13785765E+00 -1.97513790E+00  7.18906376E+00
  32   32   32     F    9   --   6.62732763E+01  9.17550750E+00 -1.93774524E+00  7.21146821E+00
  33   33   33     V    23  --   1.64301318E+02  2.19002926E+01  7.84325028E+00  1.22992169E+01
  34   34   34     V    23  --   1.57229728E+02  2.20686334E+01  7.87023602E+00  1.23215326E+01
  35   35   35     V    23  --   1.45811456E+02  2.19539855E+01  7.82421647E+00  1.22968290E+01
  36   36   36     Dy   66  --   1.94914290E+02  6.58724538E+01  7.23634740E+00  8.35711340E+00
  37   37   37     Dy   66  --   2.04821684E+02  6.08609664E+01  7.24630494E+00  8.33583739E+00
  38   38   38     Dy   66  --   2.08125714E+02  7.65995340E+01  7.16859496E+00  8.29992840E+00
  39   39   39     Pb   82  --   1.84031782E+02  7.99587169E+01  6.93657902E+00  1.51828748E+01
  40   40   40     Pb   82  --   1.70777176E+02  7.79880891E+01  6.99603852E+00  1.51808310E+01
------------------------------------------------------------------------------------------------
  Sum                            3.55993165E+03  7.21929906E+02 -2.89425373E-10  3.22000008E+02
```

critic2 took 16.1 s, reading the grids included, with 16 threads (Intel(R) Xeon(R) Processor @ 2.80GHz).

| Element | Valence | Mean N | Hirshfeld charge (e) | Bader charge (e) |
| --- | --- | --- | --- | --- |
| Dy | 9 | 8.331 | +0.669 | +2.327 |
| V | 13 | 12.306 | +0.694 | +2.601 |
| Pb | 16 | 15.182 | +0.818 | +2.527 |
| F | 7 | 7.179 | -0.179 | -0.620 |

The nominal charges are oxidation states that were assumed with the composition, and not calculated, so they need not be this structure's. Against them the mean Bader charges are Dy +2.33 for +3 (78%), V +2.60 for +5 (52%), Pb +2.53 for +4 (63%) and F -0.62 for -1 (62%).

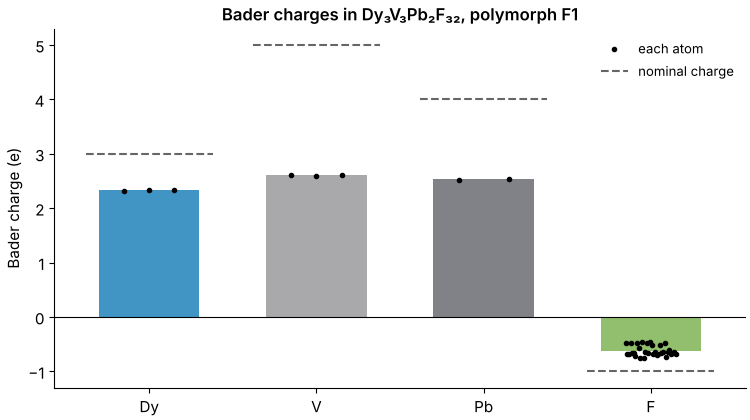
The Bader charge of each atom (dots) and each element's mean (bars), with the assumed nominal charges (dashed).

Neighbours are pairs with no third atom in the sphere that they span, and within 1.2 times either atom's nearest distance, with each distance scaled by the two covalent radii. A contact with under a fifth of the density of the densest one between the same elements is left out, as is one whose line dips twice. Along each pair's straight line the density of all electrons was interpolated, and its least value found. That lies close to the bond critical point of an unbent bond. It is low where closed shells touch, and higher where electrons are shared. Its place divides the distance into two radii.

| Pair | Distance (Å) | In the cell | Least density (e/Å³) | First radius (Å) | Second radius (Å) |
| --- | --- | --- | --- | --- | --- |
| V3–F16 | 1.701 | 1 | 1.283 | 0.87 | 0.83 |
| V1–F11 | 1.706 | 1 | 1.269 | 0.87 | 0.84 |
| V1–F1 | 1.708 | 1 | 1.264 | 0.87 | 0.84 |
| V2–F4 | 1.713 | 1 | 1.244 | 0.87 | 0.84 |
| V2–F14 | 1.714 | 1 | 1.239 | 0.87 | 0.84 |
| V1–F25 | 1.715 | 1 | 1.239 | 0.87 | 0.84 |
| V3–F8 | 1.717 | 1 | 1.231 | 0.88 | 0.84 |
| V2–F17 | 1.735 | 1 | 1.165 | 0.88 | 0.85 |
| V2–F22 | 1.738 | 1 | 1.159 | 0.89 | 0.85 |
| V3–F9 | 1.780 | 1 | 1.015 | 0.91 | 0.87 |
| V3–F28 | 1.812 | 1 | 0.922 | 0.92 | 0.89 |
| V3–F27 | 1.829 | 1 | 0.871 | 0.93 | 0.90 |
| V1–F5 | 1.854 | 1 | 0.814 | 0.95 | 0.91 |
| V1–F31 | 1.865 | 1 | 0.790 | 0.95 | 0.91 |
| V3–F23 | 1.865 | 1 | 0.792 | 0.95 | 0.91 |
| V1–F19 | 1.880 | 1 | 0.747 | 0.96 | 0.92 |
| V2–F20 | 1.932 | 1 | 0.653 | 0.97 | 0.97 |
| V2–F18 | 1.933 | 1 | 0.653 | 0.97 | 0.97 |
| Pb1–F13 | 2.048 | 1 | 0.737 | 1.11 | 0.94 |
| Pb1–F24 | 2.049 | 1 | 0.739 | 1.11 | 0.94 |
| Pb2–F29 | 2.065 | 1 | 0.702 | 1.12 | 0.95 |
| Pb2–F3 | 2.069 | 1 | 0.691 | 1.12 | 0.95 |
| Pb1–F6 | 2.075 | 1 | 0.690 | 1.12 | 0.95 |
| Pb2–F15 | 2.078 | 1 | 0.674 | 1.12 | 0.96 |
| Pb1–F32 | 2.082 | 1 | 0.667 | 1.12 | 0.96 |
| Pb2–F21 | 2.099 | 1 | 0.642 | 1.13 | 0.97 |
| Pb2–F2 | 2.126 | 1 | 0.595 | 1.15 | 0.98 |
| Pb1–F30 | 2.164 | 1 | 0.554 | 1.15 | 1.02 |
| Pb2–F7 | 2.241 | 1 | 0.457 | 1.19 | 1.05 |
| Pb2–F30 | 2.242 | 1 | 0.456 | 1.19 | 1.05 |
| Pb1–F19 | 2.244 | 1 | 0.429 | 1.21 | 1.03 |
| Pb1–F7 | 2.412 | 1 | 0.302 | 1.28 | 1.13 |
| Dy2–F12 | 2.118 | 1 | 0.597 | 1.14 | 0.97 |
| Dy2–F26 | 2.134 | 1 | 0.571 | 1.15 | 0.98 |
| Dy1–F26 | 2.143 | 1 | 0.555 | 1.16 | 0.99 |
| Dy3–F10 | 2.148 | 1 | 0.557 | 1.16 | 0.99 |
| Dy3–F2 | 2.174 | 1 | 0.503 | 1.17 | 1.00 |
| Dy1–F12 | 2.184 | 1 | 0.500 | 1.18 | 1.00 |
| Dy1–F10 | 2.208 | 1 | 0.471 | 1.19 | 1.02 |
| Dy3–F18 | 2.217 | 1 | 0.454 | 1.20 | 1.02 |
| Dy2–F32 | 2.222 | 1 | 0.446 | 1.20 | 1.02 |
| Dy1–F21 | 2.237 | 1 | 0.431 | 1.21 | 1.03 |
| Dy1–F15 | 2.250 | 1 | 0.405 | 1.22 | 1.03 |
| Dy3–F20 | 2.261 | 1 | 0.403 | 1.22 | 1.04 |
| Dy3–F3 | 2.271 | 1 | 0.387 | 1.23 | 1.04 |
| Dy2–F31 | 2.291 | 1 | 0.367 | 1.24 | 1.05 |
| Dy3–F23 | 2.302 | 1 | 0.358 | 1.24 | 1.06 |
| Dy1–F27 | 2.303 | 1 | 0.349 | 1.24 | 1.06 |
| Dy2–F5 | 2.304 | 1 | 0.351 | 1.24 | 1.06 |
| Dy1–F24 | 2.330 | 1 | 0.341 | 1.23 | 1.10 |
| Dy2–F6 | 2.356 | 1 | 0.313 | 1.27 | 1.08 |
| Dy2–F29 | 2.387 | 1 | 0.283 | 1.27 | 1.12 |
| Dy2–F13 | 2.432 | 1 | 0.251 | 1.29 | 1.14 |
| Dy3–F28 | 2.439 | 1 | 0.239 | 1.29 | 1.15 |
| Dy1–F7 | 2.497 | 1 | 0.217 | 1.32 | 1.17 |

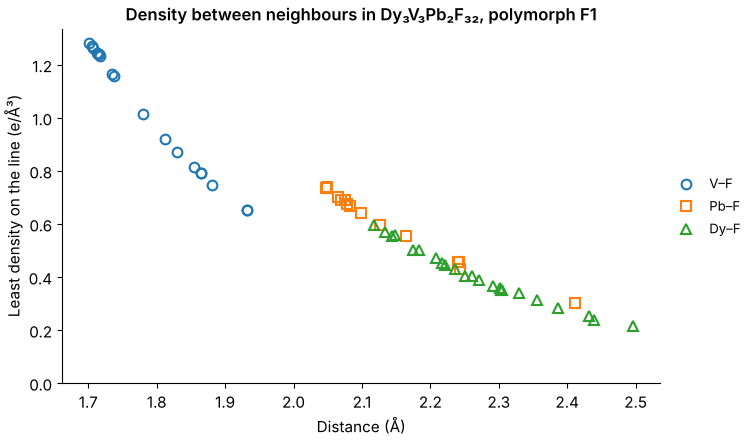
The least electron density on the straight line between each pair of neighbours, against their distance.

This is the density in e/Å³ along the densest contact of each pair of elements, against the share of the way from the first atom to the second.

| Share | V–F, 1.70 Å | Pb–F, 2.05 Å | Dy–F, 2.12 Å |
| --- | --- | --- | --- |
| 0.15 | 21.9 | 68 | 70.9 |
| 0.20 | 13.2 | 24.5 | 21.4 |
| 0.25 | 9.69 | 13.2 | 8.59 |
| 0.30 | 6.22 | 6.84 | 4.62 |
| 0.35 | 3.72 | 3.48 | 2.67 |
| 0.40 | 2.27 | 1.84 | 1.54 |
| 0.45 | 1.54 | 1.1 | 0.932 |
| 0.50 | 1.29 | 0.796 | 0.654 |
| 0.55 | 1.37 | 0.745 | 0.602 |
| 0.60 | 1.75 | 0.887 | 0.737 |
| 0.65 | 2.45 | 1.26 | 1.1 |
| 0.70 | 3.61 | 1.98 | 1.81 |
| 0.75 | 5.39 | 3.25 | 3.11 |
| 0.80 | 7.91 | 5.38 | 5.36 |
| 0.85 | 11.1 | 8.51 | 8.82 |

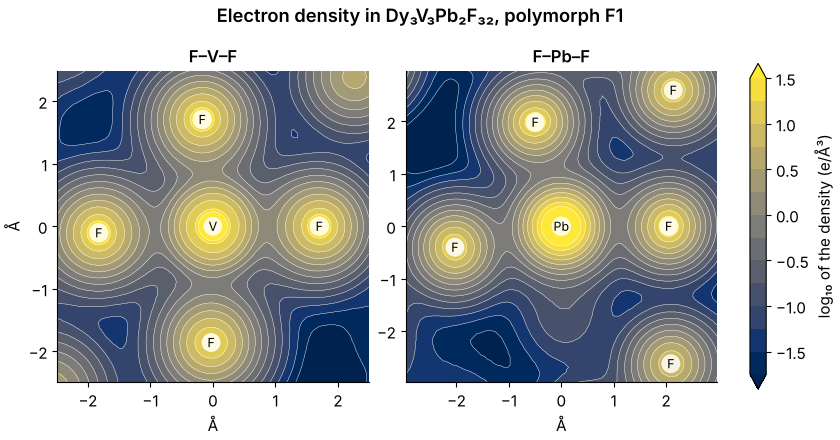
The density of all electrons in planes through F–V–F and F–Pb–F, with contours a quarter of a decade apart. Atoms within 0.35 Å of a plane are labelled.

The electron localisation function, ELF, is near 1 where electrons pair, 0.5 in a uniform gas, and near 0 between closed shells. It was found from the smooth valence orbitals on a grid of 32×48×84 points, so it is only qualitative near a nucleus, and means nothing inside the cores. These are its values along the same lines.

| Share | V–F | Pb–F | Dy–F |
| --- | --- | --- | --- |
| 0.25 | 0.78 | 0.20 | 0.19 |
| 0.30 | 0.76 | 0.14 | 0.29 |
| 0.35 | 0.64 | 0.19 | 0.32 |
| 0.40 | 0.45 | 0.27 | 0.27 |
| 0.45 | 0.27 | 0.30 | 0.20 |
| 0.50 | 0.23 | 0.28 | 0.17 |
| 0.55 | 0.38 | 0.29 | 0.24 |
| 0.60 | 0.60 | 0.44 | 0.44 |
| 0.65 | 0.74 | 0.64 | 0.67 |
| 0.70 | 0.79 | 0.76 | 0.80 |
| 0.75 | 0.77 | 0.78 | 0.83 |

| Pair | Mean ELF where the density is least |
| --- | --- |
| V–F | 0.21 |
| Pb–F | 0.22 |
| Dy–F | 0.15 |

Its maxima above 0.6 that lie over 0.45 Å from every nucleus mark bonding pairs, lone pairs, or the closed outer shell of an anion or a cation. One this close to a heavy atom can lie inside its core. In a void with almost no density the function is unreliable. Those over 0.5 Å beyond the nearest atom's covalent radius aren't listed. This is the highest beside each site.

| Nearest site | ELF | Fractional position | Distance (Å) | Next nearest | Its distance (Å) |
| --- | --- | --- | --- | --- | --- |
| F13 | 0.86 | 0.656 0.938 0.024 | 0.56 | Pb1 | 2.21 |
| F30 | 0.86 | 0.062 0.375 0.905 | 0.55 | F12 | 2.15 |
| F24 | 0.86 | 0.375 0.021 0.940 | 0.53 | F29 | 2.18 |
| F7 | 0.86 | 0.781 0.917 0.845 | 0.56 | F15 | 2.38 |
| F29 | 0.86 | 0.469 0.271 0.893 | 0.56 | F30 | 2.25 |
| F15 | 0.86 | 0.375 0.021 0.726 | 0.55 | F2 | 2.22 |
| F6 | 0.86 | 0.750 0.250 0.071 | 0.56 | Pb1 | 2.27 |
| F3 | 0.86 | 0.000 0.167 0.667 | 0.52 | F9 | 2.15 |
| F21 | 0.86 | 0.750 0.542 0.738 | 0.53 | Pb2 | 2.29 |
| F32 | 0.86 | 0.281 0.333 0.083 | 0.55 | Pb1 | 2.15 |
| F17 | 0.86 | 0.406 0.062 0.440 | 0.58 | V2 | 2.15 |
| F2 | 0.85 | 0.500 0.208 0.631 | 0.58 | F8 | 2.11 |
| F22 | 0.85 | 0.750 0.583 0.369 | 0.54 | F16 | 2.00 |
| F19 | 0.85 | 0.281 0.021 0.131 | 0.57 | V1 | 2.09 |
| F14 | 0.85 | 0.438 0.312 0.238 | 0.54 | V2 | 2.08 |
| F11 | 0.85 | 0.062 0.938 0.298 | 0.53 | V1 | 2.12 |
| F25 | 0.85 | 0.625 0.896 0.226 | 0.55 | V1 | 2.17 |
| F4 | 0.85 | 0.969 0.188 0.345 | 0.55 | V2 | 2.09 |
| F16 | 0.85 | 0.781 0.812 0.393 | 0.54 | F22 | 2.13 |
| F18 | 0.85 | 0.406 0.458 0.417 | 0.57 | V2 | 2.05 |
| F1 | 0.85 | 0.156 0.521 0.286 | 0.56 | V1 | 2.07 |
| F8 | 0.85 | 0.625 0.979 0.619 | 0.57 | V3 | 2.05 |
| F5 | 0.85 | 0.281 0.646 0.071 | 0.56 | V1 | 2.14 |
| F9 | 0.85 | 0.125 0.062 0.500 | 0.53 | V3 | 2.03 |
| F20 | 0.85 | 0.812 0.271 0.512 | 0.57 | V2 | 2.17 |
| F23 | 0.85 | 0.156 0.729 0.500 | 0.55 | V3 | 2.07 |
| F31 | 0.85 | 0.844 0.625 0.179 | 0.55 | V1 | 2.11 |
| F28 | 0.85 | 0.688 0.583 0.583 | 0.54 | V3 | 2.03 |
| F27 | 0.85 | 0.969 0.917 0.690 | 0.57 | V3 | 2.08 |
| F26 | 0.85 | 0.531 0.646 0.869 | 0.54 | Dy2 | 2.25 |
| F12 | 0.85 | 0.062 0.625 0.964 | 0.56 | Dy1 | 2.32 |
| F10 | 0.85 | 0.375 0.646 0.702 | 0.56 | Dy1 | 2.29 |
| V2 | 0.81 | 0.562 0.312 0.381 | 0.51 | F18 | 1.43 |
| V3 | 0.80 | 0.938 0.833 0.536 | 0.47 | F23 | 1.45 |
| V1 | 0.80 | 0.281 0.729 0.190 | 0.50 | F5 | 1.42 |

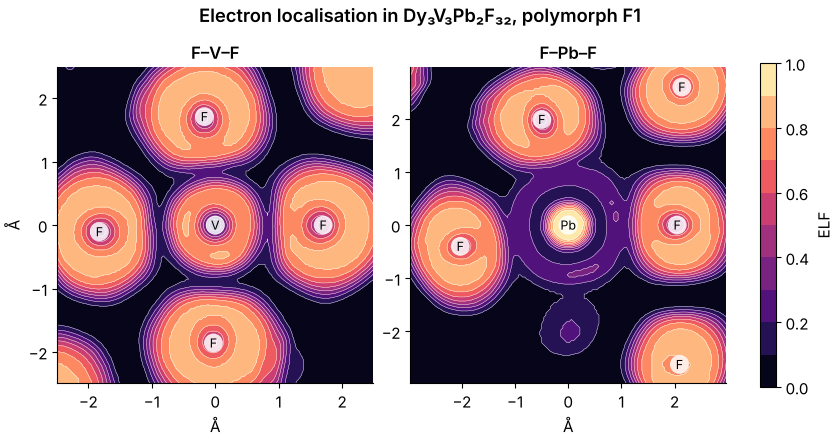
The electron localisation function of the valence electrons in planes through F–V–F and F–Pb–F. Atoms within 0.35 Å of a plane are labelled, and values inside their cores mean nothing. Any specks or ragged edges where the density is low are numerical noise.

VASP averages an electron's electrostatic energy in the smooth density over a small sphere round each nucleus. Between atoms of one element, a lower energy tends to bind the core electrons more tightly. It isn't a core level, which also feels exchange and correlation, and the true shape of the atom's own shells inside its sphere. So calculated core levels can split by more or less. These are VASP's values in eV, with the atoms in order of atomic number.

```
 average (electrostatic) potential at core
       1-122.0930       2-120.9225       3-121.3210       4-121.8193       5-121.3699
       6-120.9634       7-121.1716       8-122.0691       9-121.8533      10-120.0597
      11-122.0176      12-120.2029      13-120.9367      14-121.7923      15-121.0733
      16-122.1296      17-121.3628      18-120.9568      19-121.4802      20-120.9277
      21-120.7930      22-121.3453      23-121.5626      24-121.0230      25-121.9863
      26-120.1849      27-121.5228      28-121.6483      29-120.9918      30-121.2341
      31-121.4016      32-120.9529      33-109.4979      34-109.1252      35-109.5970
      36 -39.8170      37 -40.0414      38 -40.4283      39 -60.4447      40 -60.4397
```

| Site | Energy at the core (eV) | Below the element's mean (eV) | Madelung potential of the Bader charges (V) | Of the nominal charges (V) |
| --- | --- | --- | --- | --- |
| Dy1 | -39.817 | -0.28 | -20.87 | -28.07 |
| Dy2 | -40.041 | -0.05 | -20.95 | -28.53 |
| Dy3 | -40.428 | +0.33 | -20.67 | -27.43 |
| V1 | -109.498 | +0.09 | -26.02 | -48.76 |
| V2 | -109.125 | -0.28 | -26.10 | -48.92 |
| V3 | -109.597 | +0.19 | -25.79 | -47.45 |
| Pb1 | -60.445 | 0.00 | -22.12 | -34.66 |
| Pb2 | -60.440 | 0.00 | -22.31 | -34.32 |
| F1 | -122.093 | +0.81 | +6.42 | +13.78 |
| F2 | -120.922 | -0.36 | +8.55 | +12.21 |
| F3 | -121.321 | +0.03 | +9.17 | +13.66 |
| F4 | -121.819 | +0.53 | +6.12 | +12.91 |
| F5 | -121.370 | +0.08 | +9.03 | +14.85 |
| F6 | -120.963 | -0.32 | +7.97 | +11.50 |
| F7 | -121.172 | -0.11 | +9.78 | +14.33 |
| F8 | -122.069 | +0.78 | +6.96 | +15.29 |
| F9 | -121.853 | +0.57 | +7.99 | +14.97 |
| F10 | -120.060 | -1.23 | +8.86 | +11.15 |
| F11 | -122.018 | +0.73 | +5.76 | +12.44 |
| F12 | -120.203 | -1.08 | +9.44 | +11.68 |
| F13 | -120.937 | -0.35 | +7.77 | +11.86 |
| F14 | -121.792 | +0.51 | +6.11 | +12.96 |
| F15 | -121.073 | -0.21 | +8.61 | +12.76 |
| F16 | -122.130 | +0.84 | +6.04 | +13.39 |
| F17 | -121.363 | +0.08 | +6.35 | +13.19 |
| F18 | -120.957 | -0.33 | +8.97 | +14.08 |
| F19 | -121.480 | +0.19 | +8.90 | +15.57 |
| F20 | -120.928 | -0.36 | +9.46 | +15.15 |
| F21 | -120.793 | -0.49 | +8.82 | +12.79 |
| F22 | -121.345 | +0.06 | +6.45 | +13.40 |
| F23 | -121.563 | +0.28 | +9.27 | +15.70 |
| F24 | -121.023 | -0.26 | +8.28 | +12.58 |
| F25 | -121.986 | +0.70 | +6.27 | +13.28 |
| F26 | -120.185 | -1.10 | +8.68 | +10.51 |
| F27 | -121.523 | +0.24 | +9.42 | +16.46 |
| F28 | -121.648 | +0.36 | +8.88 | +16.03 |
| F29 | -120.992 | -0.29 | +8.97 | +13.18 |
| F30 | -121.234 | -0.05 | +9.19 | +14.32 |
| F31 | -121.402 | +0.12 | +9.03 | +14.75 |
| F32 | -120.953 | -0.33 | +8.12 | +11.43 |

The Madelung potentials are Ewald sums over point charges at the other nuclei. A higher one binds electrons more tightly, but it leaves out the atom's own charge and the shapes of its neighbours, so it need not follow small shifts. Their energy, E = ½ Σ qV, is -7.81 eV per atom with the Bader charges and -21.07 with the nominal ones.

## Thermal expansion and heat capacity of polymorph F1

The phonons here are calculated in the learned interatomic potential that was used for the structure search.

A harmonic crystal doesn't expand. A real one does because its frequencies change with strain, so that straining it can lower the phonons' free energy at the cost of some elastic energy. Two routes are taken. The first expands to first order about the static structure, which gives every direction. The second finds the least of the free energy over several volumes, which also gives the bulk modulus against temperature, but it keeps the static shape of the cell at each volume. Neither includes the change of frequency that the phonons' own amplitudes bring.

Polymorph F1's values are those of ordering F1-1 (P1, 40 atoms) alone. It stands for 100% of the weight at 300 K, which is its own and that of any other orderings that weren't calculated and are assigned to it. It is periodic, so disorder among the sites isn't included.

### Polymorph F1

The ordering (P1, 40 atoms) was taken from DFT and relaxed again in the learned potential, since phonons need a structure at rest in the forces that are used. Its volume went from 13.188 to 13.415 Å³ per atom, a change of 1.7%, and the furthest that an atom moved within the cell was 0.219 Å. The conventional cell is then a = 5.373, b = 7.122 and c = 14.299 Å, with α = 90.3°, β = 94.2° and γ = 100.4°.

The force constants come from moving each of the 40 atoms of the primitive cell by ±0.02 Å along three axes, in a supercell of 400 atoms whose shortest repeat is 18.5 Å. On a mesh of 12×8×4 wave vectors, which avoids Γ, the frequencies reach 25.05 THz and average 8.89 THz. The lowest is 0.12 THz, so none is imaginary.

The mesh's modes are spread as follows, per atom of the crystal. Each mode is divided among the elements by their shares of its kinetic energy.

| Frequency (THz) | All | F | V | Dy | Pb |
| --- | --- | --- | --- | --- | --- |
| 0.00 to 0.84 | 0.0139 | 0.0051 | 0.0012 | 0.0038 | 0.0038 |
| 0.84 to 1.67 | 0.1180 | 0.0560 | 0.0122 | 0.0243 | 0.0255 |
| 1.67 to 2.51 | 0.1953 | 0.1194 | 0.0167 | 0.0315 | 0.0277 |
| 2.51 to 3.34 | 0.2250 | 0.1497 | 0.0137 | 0.0366 | 0.0250 |
| 3.34 to 4.18 | 0.2129 | 0.1444 | 0.0098 | 0.0398 | 0.0188 |
| 4.18 to 5.01 | 0.1956 | 0.1482 | 0.0085 | 0.0291 | 0.0097 |
| 5.01 to 5.85 | 0.1672 | 0.1474 | 0.0032 | 0.0120 | 0.0046 |
| 5.85 to 6.68 | 0.1895 | 0.1672 | 0.0032 | 0.0147 | 0.0044 |
| 6.68 to 7.52 | 0.1797 | 0.1585 | 0.0034 | 0.0115 | 0.0063 |
| 7.52 to 8.35 | 0.1090 | 0.0930 | 0.0042 | 0.0067 | 0.0050 |
| 8.35 to 9.19 | 0.1602 | 0.1375 | 0.0141 | 0.0049 | 0.0037 |
| 9.19 to 10.02 | 0.2691 | 0.2280 | 0.0357 | 0.0036 | 0.0018 |
| 10.02 to 10.86 | 0.1647 | 0.1476 | 0.0145 | 0.0019 | 0.0007 |
| 11.69 to 12.53 | 0.0897 | 0.0876 | 0.0004 | 0.0010 | 0.0007 |
| 12.53 to 13.36 | 0.0625 | 0.0607 | 0.0005 | 0.0005 | 0.0008 |
| 13.36 to 14.20 | 0.1070 | 0.1024 | 0.0022 | 0.0011 | 0.0013 |
| 14.20 to 15.03 | 0.0499 | 0.0470 | 0.0009 | 0.0005 | 0.0015 |
| 15.03 to 15.87 | 0.0638 | 0.0586 | 0.0010 | 0.0004 | 0.0039 |
| 15.87 to 16.70 | 0.0509 | 0.0456 | 0.0024 | 0.0001 | 0.0027 |
| 16.70 to 17.54 | 0.0307 | 0.0285 | 0.0014 | 0.0002 | 0.0007 |
| 17.54 to 18.37 | 0.0591 | 0.0568 | 0.0012 | 0.0004 | 0.0007 |
| 18.37 to 19.21 | 0.0478 | 0.0404 | 0.0066 | 0.0002 | 0.0005 |
| 19.21 to 20.04 | 0.0135 | 0.0098 | 0.0037 | 0.0000 | 0.0001 |
| 20.04 to 20.88 | 0.0250 | 0.0229 | 0.0021 | 0.0000 | 0.0000 |
| 21.71 to 22.55 | 0.0615 | 0.0448 | 0.0166 | 0.0000 | 0.0000 |
| 22.55 to 23.38 | 0.0642 | 0.0447 | 0.0195 | 0.0000 | 0.0000 |
| 23.38 to 24.22 | 0.0444 | 0.0289 | 0.0155 | 0.0000 | 0.0000 |
| 24.22 to 25.05 | 0.0299 | 0.0191 | 0.0108 | 0.0000 | 0.0000 |

#### Heat capacity and entropy

With x = hν/kT, a mode adds k·x²eˣ/(eˣ − 1)² to the heat capacity, k[x/(eˣ − 1) − ln(1 − e⁻ˣ)] to the entropy, and hν/2 + kT ln(1 − e⁻ˣ) to the free energy. These are averaged over the mesh, and given per atom. The mean square frequency is 114.84 THz², which corresponds to a Debye temperature of (h/k)·√(5⟨ν²⟩/3) = 664 K.

| T (K) | Free energy (meV) | Energy (meV) | Entropy (k) | Cv (k) | Cv (J/(g K)) |
| --- | --- | --- | --- | --- | --- |
| 0 | 55.16 | 55.16 | 0.0000 | 0.0000 | 0.0000 |
| 30 | 55.07 | 55.37 | 0.1183 | 0.2567 | 0.0513 |
| 40 | 54.92 | 55.66 | 0.2132 | 0.4111 | 0.0822 |
| 50 | 54.69 | 56.08 | 0.3216 | 0.5662 | 0.1133 |
| 75 | 53.68 | 57.70 | 0.6219 | 0.9331 | 0.1867 |
| 100 | 52.01 | 60.07 | 0.9354 | 1.2535 | 0.2507 |
| 125 | 49.66 | 63.07 | 1.2449 | 1.5220 | 0.3044 |
| 150 | 46.65 | 66.59 | 1.5426 | 1.7433 | 0.3487 |
| 200 | 38.80 | 74.86 | 2.0927 | 2.0754 | 0.4151 |
| 250 | 28.71 | 84.33 | 2.5818 | 2.3030 | 0.4607 |
| 300 | 16.63 | 94.61 | 3.0166 | 2.4619 | 0.4925 |
| 350 | 2.78 | 105.48 | 3.4051 | 2.5754 | 0.5152 |
| 400 | −12.66 | 116.76 | 3.7547 | 2.6582 | 0.5317 |
| 450 | −29.53 | 128.35 | 4.0715 | 2.7200 | 0.5441 |
| 500 | −47.71 | 140.18 | 4.3606 | 2.7670 | 0.5535 |
| 600 | −87.54 | 164.33 | 4.8713 | 2.8321 | 0.5665 |
| 700 | −131.46 | 188.92 | 5.3113 | 2.8738 | 0.5748 |
| 800 | −178.92 | 213.82 | 5.6970 | 2.9019 | 0.5805 |
| 900 | −229.52 | 238.91 | 6.0400 | 2.9217 | 0.5844 |
| 1000 | −282.92 | 264.15 | 6.3486 | 2.9361 | 0.5873 |

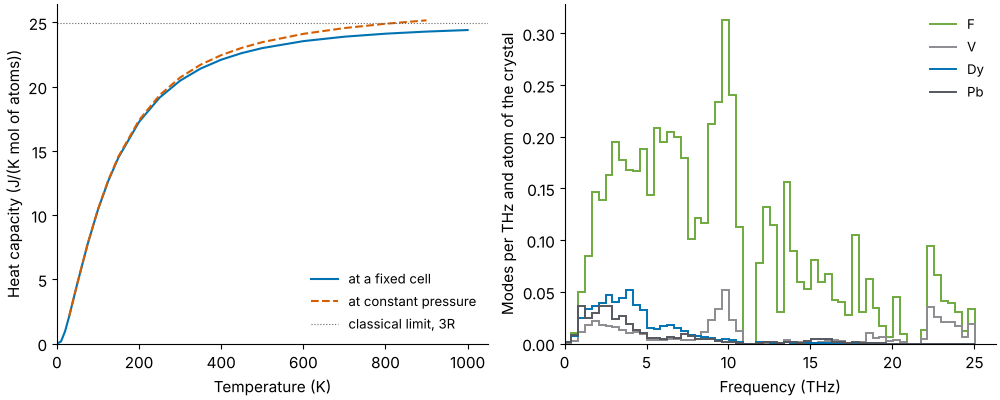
The lattice's heat capacity in F1 (left), and the density of the phonons from which it comes, divided among the elements by their shares of each mode's kinetic energy (right). The curve at constant pressure ends before the strain from warming passes 1.7% in the mean or 3% in one direction.

#### Stiffness

The cell was strained by ±0.6% in each of the six Voigt directions, with shears as engineering strains, and its atoms were relaxed each time. x, y and z are the Cartesian axes in which the conventional cell's unit vectors are a = (1.000, 0.000, 0.000), b = (−0.181, 0.983, 0.000), c = (−0.073, −0.018, 0.997). Stresses are in GPa, and positive in tension.

| Strain | xx | yy | zz | yz | xz | xy | Energy (meV/atom) | Largest shift (Å) |
| --- | --- | --- | --- | --- | --- | --- | --- | --- |
| +xx | 0.296 | 0.175 | 0.064 | 0.002 | −0.004 | −0.004 | 0.077 | 0.020 |
| −xx | −0.312 | −0.180 | −0.073 | −0.002 | 0.004 | 0.001 | 0.080 | 0.020 |
| +yy | 0.173 | 0.423 | 0.090 | 0.028 | 0.002 | 0.065 | 0.109 | 0.024 |
| −yy | −0.183 | −0.480 | −0.091 | −0.032 | −0.004 | −0.068 | 0.118 | 0.021 |
| +zz | 0.062 | 0.085 | 0.153 | 0.023 | −0.015 | −0.025 | 0.039 | 0.040 |
| −zz | −0.076 | −0.097 | −0.179 | −0.019 | 0.007 | 0.027 | 0.044 | 0.040 |
| +yz | 0.001 | 0.029 | 0.019 | 0.113 | −0.010 | −0.006 | 0.031 | 0.025 |
| −yz | −0.004 | −0.031 | −0.024 | −0.115 | 0.008 | 0.006 | 0.029 | 0.025 |
| +xz | −0.006 | 0.001 | −0.017 | −0.008 | 0.131 | −0.018 | 0.035 | 0.025 |
| −xz | 0.001 | −0.006 | 0.006 | 0.010 | −0.133 | 0.020 | 0.035 | 0.024 |
| +xy | −0.005 | 0.067 | −0.027 | −0.006 | −0.019 | 0.179 | 0.047 | 0.017 |
| −xy | 0.000 | −0.067 | 0.025 | 0.006 | 0.019 | −0.180 | 0.047 | 0.018 |

Each column of the stiffness is the difference between two such stresses over 0.012. So C₁₁ = (0.296 − (−0.312))/0.012 = 50.7 GPa. Making the matrix symmetric and giving it the relaxed structure's symmetry changes no entry by more than 0.1 GPa.

| C (GPa) | xx | yy | zz | yz | xz | xy |
| --- | --- | --- | --- | --- | --- | --- |
| xx | 50.7 | 29.6 | 11.5 | 0.3 | −0.6 | −0.4 |
| yy | 29.6 | 75.3 | 15.1 | 5.0 | 0.5 | 11.1 |
| zz | 11.5 | 15.1 | 27.6 | 3.5 | −1.9 | −4.3 |
| yz | 0.3 | 5.0 | 3.5 | 19.0 | −1.5 | −1.0 |
| xz | −0.6 | 0.5 | −1.9 | −1.5 | 22.0 | −3.2 |
| xy | −0.4 | 11.1 | −4.3 | −1.0 | −3.2 | 29.9 |

Its least eigenvalue is 15.7 GPa, so it resists every strain. Its inverse is the compliance S, and one over the sum of S's upper left nine entries is the static bulk modulus under even pressure, 22.0 GPa.

#### Grüneisen parameters

The force constants were calculated again in each of the twelve strained cells. A mode with eigenvector e and angular frequency ω then has γᵢ = −⟨e|∂D/∂εᵢ|e⟩/(2ω²) = −∂ln ω/∂εᵢ, where D is the dynamical matrix, and its volume parameter is the mean of γ along x, y and z. The optical modes at Γ are these. Modes within 0.005 THz share their mean. No separate long-range electric term is added to the phonons, so the splitting of longitudinal from transverse optical modes is missing at Γ and rough near it.

| Mode | THz | Mostly | γ xx | γ yy | γ zz | γ volume |
| --- | --- | --- | --- | --- | --- | --- |
| 4 | 1.12 | F 47% | −0.76 | −4.78 | −2.95 | −2.83 |
| 5 | 1.26 | F 38% | 1.26 | 1.90 | 2.93 | 2.03 |
| 6 | 1.54 | F 52% | −0.36 | 0.12 | 0.99 | 0.25 |
| 7 | 1.62 | F 75% | 1.63 | 2.16 | 2.29 | 2.03 |
| 8 | 1.71 | F 57% | −0.42 | −0.64 | −0.23 | −0.43 |
| 9 | 1.82 | F 80% | 0.59 | 0.93 | −0.54 | 0.33 |
| 10 | 2.06 | F 72% | 1.26 | 1.29 | 2.46 | 1.67 |
| 11 | 2.07 | F 71% | 2.75 | 2.48 | 3.93 | 3.05 |
| 12 | 2.13 | F 63% | 1.10 | 1.83 | 1.40 | 1.45 |
| 13 | 2.32 | F 68% | 0.11 | 1.45 | 0.62 | 0.72 |
| 14 | 2.37 | F 63% | 3.13 | 1.73 | 1.57 | 2.14 |
| 15 | 2.49 | F 48% | 0.69 | 1.25 | 0.65 | 0.86 |
| 16 | 2.71 | F 58% | 0.39 | 0.28 | 0.68 | 0.45 |
| 17 | 2.81 | F 75% | 0.49 | 2.03 | 1.39 | 1.30 |
| 18 | 2.88 | F 82% | 1.15 | 2.12 | 1.75 | 1.67 |
| 19 | 2.94 | F 76% | −0.07 | 0.53 | 1.05 | 0.50 |
| 20 | 3.04 | F 66% | 0.32 | 0.48 | 0.55 | 0.45 |
| 21 | 3.13 | F 81% | 1.18 | 2.38 | 1.23 | 1.60 |
| 22 | 3.26 | F 67% | 0.65 | 1.24 | 0.92 | 0.94 |
| 23 | 3.34 | F 57% | 0.38 | 1.62 | 0.36 | 0.79 |
| 24 | 3.39 | F 80% | 0.27 | 2.29 | 0.61 | 1.06 |
| 25 | 3.62 | F 78% | 0.88 | 1.91 | 0.55 | 1.11 |
| 26 | 3.63 | F 54% | 0.24 | 1.26 | 0.45 | 0.65 |
| 27 | 3.72 | F 68% | 0.73 | 1.10 | 1.33 | 1.06 |
| 28 | 3.88 | F 65% | 0.63 | 1.02 | 0.62 | 0.76 |
| 29 | 3.91 | F 69% | 0.48 | 0.43 | 0.42 | 0.44 |
| 30 | 4.00 | F 70% | 0.28 | 0.65 | 0.71 | 0.55 |
| 31 | 4.13 | F 62% | 0.44 | 1.22 | 1.00 | 0.89 |
| 32 | 4.28 | F 75% | 0.46 | 1.57 | 0.55 | 0.86 |
| 33 | 4.32 | F 86% | 0.10 | 0.38 | 1.02 | 0.50 |
| 34 | 4.52 | F 78% | 0.33 | 1.58 | 0.56 | 0.82 |
| 35 | 4.54 | F 70% | 0.39 | 0.82 | 0.39 | 0.53 |
| 36 | 4.63 | F 76% | 0.15 | 1.09 | 0.77 | 0.67 |
| 37 | 4.65 | F 83% | 0.90 | 1.10 | −0.13 | 0.62 |
| 38 | 4.94 | F 66% | 0.41 | 0.60 | 0.37 | 0.46 |
| 39 | 5.00 | F 72% | 0.49 | 1.04 | 0.05 | 0.53 |
| 40 | 5.21 | F 82% | 0.74 | 0.82 | 0.27 | 0.61 |
| 41 | 5.25 | F 86% | 0.27 | 0.20 | 0.42 | 0.30 |
| 42 | 5.47 | F 91% | 0.33 | 1.08 | 0.34 | 0.58 |
| 43 | 5.57 | F 84% | 0.83 | 0.40 | 0.37 | 0.53 |
| 44 | 5.67 | F 96% | −0.01 | 0.27 | 0.36 | 0.21 |
| 45 | 5.77 | F 87% | 0.59 | 0.66 | 0.55 | 0.60 |
| 46 | 5.86 | F 92% | 1.06 | 1.07 | 0.61 | 0.91 |
| 47 | 5.93 | F 75% | 0.76 | 1.18 | 0.30 | 0.75 |
| 48 | 6.06 | F 87% | 0.51 | 1.20 | 0.72 | 0.81 |
| 49 | 6.19 | F 88% | 0.70 | 1.01 | 0.34 | 0.69 |
| 50 | 6.29 | F 90% | 1.03 | 0.72 | 0.52 | 0.76 |
| 51 | 6.41 | F 86% | 0.93 | 0.90 | 0.57 | 0.80 |
| 52 | 6.60 | F 81% | 0.78 | 1.35 | 0.55 | 0.90 |
| 53 | 6.66 | F 93% | 0.56 | 0.19 | 0.24 | 0.33 |
| 54 | 6.81 | F 87% | 0.86 | 0.99 | 0.48 | 0.78 |
| 55 | 6.95 | F 90% | 1.09 | 1.35 | 0.54 | 0.99 |
| 56 | 6.97 | F 82% | 0.75 | 0.78 | 0.37 | 0.63 |
| 57 | 7.07 | F 90% | 0.38 | 1.79 | 0.26 | 0.81 |
| 58 | 7.17 | F 86% | 0.39 | 0.80 | 0.61 | 0.60 |
| 59 | 7.18 | F 94% | 0.92 | 0.68 | 0.45 | 0.68 |
| 60 | 7.39 | F 84% | 0.84 | 0.68 | 0.58 | 0.70 |
| 61 | 7.61 | F 87% | 1.18 | 0.84 | −0.04 | 0.66 |
| 62 | 7.96 | F 90% | 0.35 | 0.67 | 0.13 | 0.38 |
| 63 | 8.02 | F 91% | 0.86 | 1.12 | 0.44 | 0.80 |
| 64 | 8.20 | F 84% | 0.81 | 1.18 | 0.30 | 0.76 |
| 65 | 8.33 | F 64% | 0.24 | 0.40 | 0.30 | 0.31 |
| 66 | 8.40 | F 89% | 0.90 | 0.76 | 0.16 | 0.61 |
| 67 | 8.82 | F 90% | 0.77 | 0.94 | 0.16 | 0.62 |
| 68 | 8.88 | F 88% | 0.66 | 0.18 | 0.06 | 0.30 |
| 69 | 9.01 | F 80% | 0.35 | 0.75 | 0.12 | 0.41 |
| 70 | 9.09 | F 87% | 0.43 | 0.88 | 0.14 | 0.48 |
| 71 | 9.18 | F 87% | 0.15 | 0.27 | 0.29 | 0.24 |
| 72 | 9.20 | F 85% | 0.17 | 0.72 | 0.51 | 0.47 |
| 73 | 9.42 | F 75% | 0.35 | 0.39 | 0.19 | 0.31 |
| 74 | 9.48 | F 92% | 0.74 | 0.30 | 0.19 | 0.41 |
| 75 | 9.56 | F 88% | 0.63 | 0.63 | 0.18 | 0.48 |
| 76 | 9.59 | F 81% | 0.16 | 0.81 | 0.27 | 0.42 |
| 77 | 9.67 | F 71% | 0.26 | 0.34 | 0.25 | 0.28 |
| 78 | 9.75 | F 96% | 0.32 | 0.35 | 0.09 | 0.25 |
| 79 | 9.79 | F 80% | 0.65 | 0.15 | 0.25 | 0.35 |
| 80 | 9.83 | F 87% | 0.05 | 0.41 | 0.12 | 0.19 |
| 81 | 10.00 | F 89% | 0.29 | 0.45 | 0.24 | 0.33 |
| 82 | 10.01 | F 87% | 0.52 | 0.78 | 0.48 | 0.59 |
| 83 | 10.09 | F 92% | 0.18 | 0.32 | 0.20 | 0.23 |
| 84 | 10.16 | F 95% | 0.24 | 0.33 | 0.15 | 0.24 |
| 85 | 10.31 | F 96% | 0.46 | 0.72 | 0.27 | 0.48 |
| 86 | 10.38 | F 90% | 0.24 | 0.34 | 0.25 | 0.28 |
| 87 | 10.44 | F 87% | 0.25 | 0.42 | 0.19 | 0.29 |
| 88 | 10.69 | F 88% | −0.06 | 0.35 | 0.24 | 0.18 |
| 89 | 11.80 | F 98% | 0.61 | 0.98 | 0.14 | 0.58 |
| 90 | 12.01 | F 97% | 0.70 | 0.58 | 0.73 | 0.67 |
| 91 | 12.17 | F 99% | 0.25 | 0.19 | 0.66 | 0.37 |
| 92 | 12.48 | F 98% | 0.31 | 0.84 | 0.20 | 0.45 |
| 93 | 12.73 | F 96% | 0.36 | 0.62 | 0.45 | 0.48 |
| 94 | 12.90 | F 97% | 0.64 | 0.74 | 0.33 | 0.57 |
| 95 | 13.35 | F 96% | 0.25 | 0.64 | 0.29 | 0.40 |
| 96 | 13.48 | F 97% | 0.35 | 0.41 | 0.18 | 0.31 |
| 97 | 13.61 | F 95% | 0.57 | 0.58 | 0.05 | 0.40 |
| 98 | 13.80 | F 96% | 0.48 | 0.94 | 0.12 | 0.52 |
| 99 | 14.08 | F 97% | 0.24 | 0.72 | 0.26 | 0.41 |
| 100 | 14.36 | F 96% | 0.04 | 0.25 | 0.12 | 0.14 |
| 101 | 14.89 | F 93% | 0.48 | 0.77 | 0.21 | 0.49 |
| 102 | 15.29 | F 93% | 0.56 | 1.39 | 0.06 | 0.67 |
| 103 | 15.49 | F 91% | 0.37 | 0.73 | 0.18 | 0.43 |
| 104 | 15.86 | F 90% | 0.56 | 0.53 | 0.16 | 0.42 |
| 105 | 16.47 | F 90% | 0.43 | 0.56 | 0.06 | 0.35 |
| 106 | 17.51 | F 97% | 0.41 | 0.57 | 0.02 | 0.34 |
| 107 | 17.78 | F 98% | 0.31 | 0.47 | 0.11 | 0.30 |
| 108 | 17.97 | F 98% | 0.48 | 0.81 | 0.13 | 0.47 |
| 109 | 18.42 | F 89% | 0.36 | 0.43 | 0.25 | 0.34 |
| 110 | 18.48 | F 60% | 0.18 | −1.57 | 0.28 | −0.37 |
| 111 | 18.96 | F 93% | −0.12 | −0.07 | −0.04 | −0.08 |
| 112 | 20.43 | F 94% | 0.07 | 0.01 | 0.20 | 0.09 |
| 113 | 22.19 | F 72% | 0.13 | 0.11 | 0.18 | 0.14 |
| 114 | 22.32 | F 72% | 0.11 | 0.12 | −0.02 | 0.07 |
| 115 | 22.40 | F 72% | 0.02 | 0.07 | −0.11 | −0.01 |
| 116 | 22.97 | F 73% | 0.14 | 0.12 | 0.16 | 0.14 |
| 117 | 23.16 | F 65% | 0.08 | 0.13 | 0.04 | 0.08 |
| 118 | 23.19 | F 71% | 0.15 | 0.24 | 0.09 | 0.16 |
| 119 | 24.03 | F 62% | 0.17 | 0.09 | 0.22 | 0.16 |
| 120 | 24.61 | F 66% | 0.09 | 0.24 | 0.18 | 0.17 |

Over the whole mesh, with the branches numbered by frequency at each wave vector:

| Branch | Range (THz) | Mean γ | Its standard deviation | Heat capacity at 300 K (k) | Mostly |
| --- | --- | --- | --- | --- | --- |
| 1 | 0.12 to 1.19 | 1.86 | 2.30 | 0.998 | F 38% |
| 2 | 0.26 to 1.29 | 1.41 | 1.55 | 0.998 | F 40% |
| 3 | 0.43 to 1.51 | 1.63 | 1.53 | 0.997 | F 43% |
| 4 | 0.96 to 1.63 | 1.57 | 1.41 | 0.996 | F 52% |
| 5 | 1.14 to 1.74 | 1.39 | 0.97 | 0.995 | F 55% |
| 6 | 1.29 to 1.82 | 1.25 | 0.53 | 0.994 | F 57% |
| 7 | 1.62 to 1.92 | 1.31 | 0.53 | 0.993 | F 62% |
| 8 | 1.71 to 2.04 | 1.24 | 0.49 | 0.992 | F 64% |
| 9 | 1.82 to 2.20 | 1.18 | 0.38 | 0.991 | F 64% |
| 10 | 1.93 to 2.28 | 1.24 | 0.40 | 0.990 | F 62% |
| 11 | 2.06 to 2.40 | 1.22 | 0.45 | 0.990 | F 61% |
| 12 | 2.15 to 2.52 | 1.15 | 0.41 | 0.988 | F 59% |
| 13 | 2.30 to 2.60 | 1.09 | 0.32 | 0.987 | F 58% |
| 14 | 2.37 to 2.70 | 1.15 | 0.36 | 0.986 | F 58% |
| 15 | 2.47 to 2.78 | 1.13 | 0.30 | 0.985 | F 59% |
| 16 | 2.56 to 2.86 | 1.16 | 0.45 | 0.984 | F 61% |
| 17 | 2.69 to 2.92 | 1.19 | 0.27 | 0.983 | F 67% |
| 18 | 2.79 to 3.02 | 1.11 | 0.39 | 0.982 | F 69% |
| 19 | 2.93 to 3.11 | 0.90 | 0.37 | 0.981 | F 71% |
| 20 | 2.99 to 3.21 | 0.89 | 0.30 | 0.980 | F 72% |
| 21 | 3.11 to 3.32 | 0.94 | 0.26 | 0.978 | F 73% |
| 22 | 3.21 to 3.45 | 0.84 | 0.20 | 0.977 | F 72% |
| 23 | 3.27 to 3.54 | 0.85 | 0.23 | 0.976 | F 68% |
| 24 | 3.35 to 3.58 | 0.91 | 0.19 | 0.975 | F 68% |
| 25 | 3.45 to 3.70 | 0.86 | 0.15 | 0.973 | F 66% |
| 26 | 3.55 to 3.80 | 0.78 | 0.17 | 0.972 | F 67% |
| 27 | 3.66 to 3.87 | 0.73 | 0.15 | 0.970 | F 70% |
| 28 | 3.74 to 3.94 | 0.67 | 0.15 | 0.969 | F 69% |
| 29 | 3.90 to 4.04 | 0.72 | 0.16 | 0.967 | F 65% |
| 30 | 3.99 to 4.15 | 0.77 | 0.15 | 0.965 | F 68% |
| 31 | 4.09 to 4.31 | 0.76 | 0.17 | 0.964 | F 67% |
| 32 | 4.14 to 4.37 | 0.74 | 0.13 | 0.962 | F 69% |
| 33 | 4.32 to 4.57 | 0.62 | 0.12 | 0.959 | F 75% |
| 34 | 4.39 to 4.60 | 0.58 | 0.10 | 0.958 | F 78% |
| 35 | 4.45 to 4.73 | 0.58 | 0.12 | 0.956 | F 75% |
| 36 | 4.60 to 4.83 | 0.61 | 0.10 | 0.954 | F 79% |
| 37 | 4.66 to 4.87 | 0.65 | 0.12 | 0.952 | F 78% |
| 38 | 4.85 to 5.01 | 0.56 | 0.11 | 0.950 | F 77% |
| 39 | 4.93 to 5.11 | 0.46 | 0.09 | 0.948 | F 81% |
| 40 | 5.12 to 5.32 | 0.55 | 0.14 | 0.944 | F 85% |
| 41 | 5.27 to 5.40 | 0.57 | 0.17 | 0.941 | F 88% |
| 42 | 5.38 to 5.53 | 0.72 | 0.16 | 0.939 | F 88% |
| 43 | 5.54 to 5.64 | 0.57 | 0.11 | 0.936 | F 88% |
| 44 | 5.58 to 5.73 | 0.52 | 0.18 | 0.934 | F 91% |
| 45 | 5.68 to 5.80 | 0.61 | 0.15 | 0.932 | F 92% |
| 46 | 5.82 to 5.97 | 0.87 | 0.15 | 0.929 | F 89% |
| 47 | 5.92 to 6.11 | 0.84 | 0.12 | 0.926 | F 88% |
| 48 | 6.00 to 6.26 | 0.75 | 0.17 | 0.924 | F 88% |
| 49 | 6.15 to 6.35 | 0.67 | 0.13 | 0.921 | F 89% |
| 50 | 6.26 to 6.46 | 0.72 | 0.10 | 0.918 | F 89% |
| 51 | 6.37 to 6.50 | 0.78 | 0.13 | 0.916 | F 87% |
| 52 | 6.45 to 6.63 | 0.70 | 0.08 | 0.914 | F 88% |
| 53 | 6.54 to 6.77 | 0.59 | 0.07 | 0.910 | F 87% |
| 54 | 6.62 to 6.86 | 0.71 | 0.10 | 0.908 | F 88% |
| 55 | 6.76 to 6.95 | 0.76 | 0.19 | 0.905 | F 91% |
| 56 | 6.91 to 7.12 | 0.60 | 0.13 | 0.901 | F 88% |
| 57 | 7.05 to 7.22 | 0.60 | 0.10 | 0.899 | F 90% |
| 58 | 7.10 to 7.31 | 0.61 | 0.11 | 0.896 | F 87% |
| 59 | 7.18 to 7.44 | 0.57 | 0.15 | 0.893 | F 88% |
| 60 | 7.37 to 7.57 | 0.64 | 0.07 | 0.889 | F 86% |
| 61 | 7.48 to 7.78 | 0.71 | 0.09 | 0.884 | F 83% |
| 62 | 7.73 to 7.97 | 0.72 | 0.13 | 0.878 | F 86% |
| 63 | 7.97 to 8.17 | 0.48 | 0.11 | 0.873 | F 88% |
| 64 | 8.08 to 8.34 | 0.59 | 0.13 | 0.867 | F 85% |
| 65 | 8.28 to 8.47 | 0.52 | 0.11 | 0.863 | F 85% |
| 66 | 8.39 to 8.68 | 0.49 | 0.09 | 0.858 | F 84% |
| 67 | 8.56 to 8.88 | 0.52 | 0.15 | 0.852 | F 84% |
| 68 | 8.85 to 8.95 | 0.44 | 0.15 | 0.847 | F 84% |
| 69 | 8.98 to 9.07 | 0.34 | 0.13 | 0.843 | F 84% |
| 70 | 9.09 to 9.15 | 0.40 | 0.09 | 0.840 | F 89% |
| 71 | 9.14 to 9.22 | 0.36 | 0.05 | 0.838 | F 92% |
| 72 | 9.21 to 9.33 | 0.32 | 0.11 | 0.835 | F 83% |
| 73 | 9.28 to 9.45 | 0.39 | 0.13 | 0.832 | F 87% |
| 74 | 9.37 to 9.54 | 0.43 | 0.07 | 0.829 | F 89% |
| 75 | 9.52 to 9.60 | 0.32 | 0.08 | 0.826 | F 81% |
| 76 | 9.57 to 9.68 | 0.32 | 0.06 | 0.824 | F 84% |
| 77 | 9.66 to 9.78 | 0.30 | 0.06 | 0.820 | F 81% |
| 78 | 9.71 to 9.87 | 0.31 | 0.04 | 0.818 | F 82% |
| 79 | 9.79 to 9.91 | 0.33 | 0.04 | 0.817 | F 82% |
| 80 | 9.83 to 9.97 | 0.29 | 0.06 | 0.815 | F 84% |
| 81 | 9.96 to 10.02 | 0.38 | 0.14 | 0.812 | F 90% |
| 82 | 9.99 to 10.06 | 0.45 | 0.13 | 0.811 | F 88% |
| 83 | 10.07 to 10.17 | 0.11 | 0.10 | 0.808 | F 87% |
| 84 | 10.15 to 10.26 | 0.28 | 0.05 | 0.805 | F 90% |
| 85 | 10.24 to 10.34 | 0.29 | 0.08 | 0.802 | F 93% |
| 86 | 10.34 to 10.46 | 0.35 | 0.03 | 0.798 | F 90% |
| 87 | 10.43 to 10.57 | 0.34 | 0.03 | 0.795 | F 89% |
| 88 | 10.61 to 10.76 | 0.23 | 0.03 | 0.789 | F 89% |
| 89 | 11.79 to 12.04 | 0.56 | 0.03 | 0.746 | F 98% |
| 90 | 12.02 to 12.17 | 0.63 | 0.04 | 0.738 | F 97% |
| 91 | 12.17 to 12.51 | 0.47 | 0.06 | 0.730 | F 98% |
| 92 | 12.45 to 12.56 | 0.42 | 0.05 | 0.724 | F 97% |
| 93 | 12.69 to 12.86 | 0.54 | 0.05 | 0.715 | F 97% |
| 94 | 12.82 to 13.18 | 0.48 | 0.05 | 0.708 | F 98% |
| 95 | 13.34 to 13.62 | 0.44 | 0.04 | 0.688 | F 96% |
| 96 | 13.49 to 13.70 | 0.38 | 0.06 | 0.683 | F 96% |
| 97 | 13.62 to 13.84 | 0.41 | 0.06 | 0.679 | F 95% |
| 98 | 13.76 to 13.97 | 0.39 | 0.04 | 0.674 | F 96% |
| 99 | 14.04 to 14.51 | 0.34 | 0.06 | 0.659 | F 96% |
| 100 | 14.37 to 14.88 | 0.37 | 0.15 | 0.645 | F 94% |
| 101 | 14.89 to 15.33 | 0.49 | 0.10 | 0.629 | F 93% |
| 102 | 15.10 to 15.64 | 0.44 | 0.11 | 0.620 | F 93% |
| 103 | 15.48 to 15.97 | 0.38 | 0.05 | 0.606 | F 90% |
| 104 | 15.85 to 16.41 | 0.33 | 0.08 | 0.594 | F 90% |
| 105 | 16.13 to 16.78 | 0.35 | 0.09 | 0.580 | F 89% |
| 106 | 16.78 to 17.51 | 0.06 | 0.16 | 0.556 | F 92% |
| 107 | 17.23 to 17.76 | 0.30 | 0.05 | 0.537 | F 97% |
| 108 | 17.60 to 17.95 | 0.36 | 0.05 | 0.530 | F 97% |
| 109 | 17.96 to 18.71 | 0.41 | 0.03 | 0.511 | F 93% |
| 110 | 18.39 to 18.90 | −0.11 | 0.11 | 0.499 | F 83% |
| 111 | 18.79 to 19.76 | −0.15 | 0.12 | 0.479 | F 77% |
| 112 | 20.21 to 20.53 | 0.10 | 0.01 | 0.442 | F 92% |
| 113 | 21.98 to 22.33 | 0.12 | 0.03 | 0.384 | F 75% |
| 114 | 22.28 to 22.52 | 0.08 | 0.03 | 0.378 | F 73% |
| 115 | 22.39 to 22.78 | 0.06 | 0.03 | 0.372 | F 71% |
| 116 | 22.74 to 22.95 | 0.11 | 0.02 | 0.364 | F 72% |
| 117 | 23.05 to 23.47 | 0.09 | 0.06 | 0.352 | F 66% |
| 118 | 23.22 to 23.64 | 0.12 | 0.03 | 0.346 | F 66% |
| 119 | 23.78 to 24.36 | 0.18 | 0.02 | 0.329 | F 65% |
| 120 | 24.56 to 25.05 | 0.16 | 0.01 | 0.310 | F 64% |

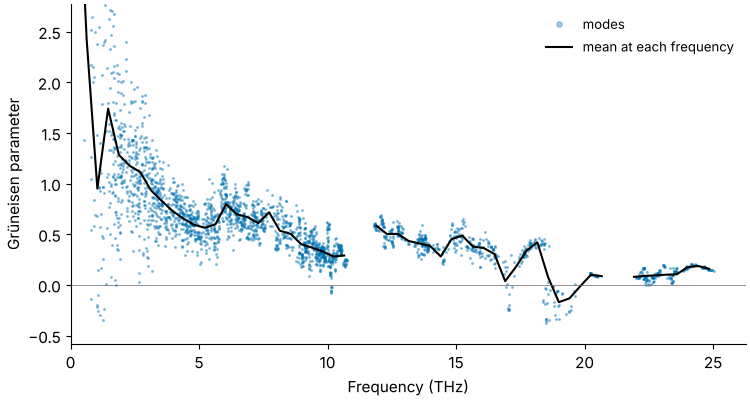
The volume Grüneisen parameters of 2,500 modes of F1 picked at random from the mesh, of which 33 lie outside the plot. A positive one softens as the crystal swells. Modes with a negative one hold 2.0% of the heat capacity at 300 K.

#### Expansion to first order

Warming at a fixed cell builds up a thermal pressure, positive in compression, whose slope with temperature is Σ c·γᵢ/V over the modes, where c is a mode's heat capacity. Letting the cell yield turns that into α = S·Σ c·γ/V. At 300 K, Cv = 2.4619 k per atom and V = 13.415 Å³ per atom, so Cv/V = 2.5338 MPa/K.

| Direction | γ, weighted by heat capacity | Thermal pressure's slope (MPa/K) | α (10⁻⁶/K) |
| --- | --- | --- | --- |
| xx | 0.671 | 1.700 | 17.07 |
| yy | 0.894 | 2.266 | 19.90 |
| zz | 0.443 | 1.121 | 21.45 |
| yz | 0.099 | 0.252 | 3.87 |
| xz | 0.058 | 0.147 | 7.68 |
| xy | −0.054 | −0.138 | −7.70 |

The first three add up to a volume coefficient of 58.4×10⁻⁶/K, and the shears are engineering strains. The tensor's principal values are 12.4, 22.3, 23.7×10⁻⁶/K. Zero-point motion alone swells the static cell by 0.93% in volume. The heat capacity at constant pressure adds T·V·α·C·α, which is 0.0295 k per atom at 300 K.

| T (K) | γ = αBV/Cv | α along a (10⁻⁶/K) | along b | along c | α volume | Volume over the static one (%) | Cp (J/(K mol of atoms)) |
| --- | --- | --- | --- | --- | --- | --- | --- |
| 30 | 0.854 | 3.79 | 5.37 | 1.57 | 10.27 | 0.939 | 2.135 |
| 40 | 0.826 | 5.18 | 7.09 | 4.05 | 15.89 | 0.952 | 3.421 |
| 50 | 0.790 | 6.40 | 8.61 | 6.34 | 20.94 | 0.970 | 4.714 |
| 75 | 0.710 | 9.00 | 11.76 | 10.69 | 31.02 | 1.036 | 7.777 |
| 100 | 0.653 | 11.04 | 14.16 | 13.57 | 38.31 | 1.123 | 10.458 |
| 125 | 0.613 | 12.60 | 15.99 | 15.57 | 43.66 | 1.226 | 12.712 |
| 150 | 0.584 | 13.78 | 17.38 | 17.02 | 47.65 | 1.340 | 14.577 |
| 200 | 0.546 | 15.40 | 19.28 | 18.91 | 53.02 | 1.593 | 17.391 |
| 250 | 0.522 | 16.41 | 20.44 | 20.05 | 56.30 | 1.867 | 19.338 |
| 300 | 0.507 | 17.07 | 21.18 | 20.78 | 58.42 | 2.154 | 20.715 |
| 350 | 0.496 | 17.52 | 21.68 | 21.28 | 59.85 | 2.450 | 21.714 |
| 400 | 0.489 | 17.83 | 22.02 | 21.63 | 60.85 | 2.752 | 22.456 |
| 450 | 0.483 | 18.06 | 22.27 | 21.89 | 61.57 | 3.058 | 23.023 |
| 500 | 0.479 | 18.24 | 22.46 | 22.08 | 62.11 | 3.367 | 23.467 |
| 600 | 0.474 | 18.47 | 22.71 | 22.34 | 62.85 | 3.993 | 24.114 |
| 700 | 0.470 | 18.62 | 22.86 | 22.50 | 63.31 | 4.624 | 24.564 |
| 800 | 0.468 | 18.71 | 22.97 | 22.61 | 63.61 | 5.258 | 24.901 |
| 900 | 0.467 | 18.78 | 23.04 | 22.68 | 63.83 | 5.896 | 25.168 |

Under 30 K the mesh is too coarse for the few modes that count. By 1000 K the strain from warming has passed 1.7% in the mean or 3% in one direction, and a theory of first order gives no value.

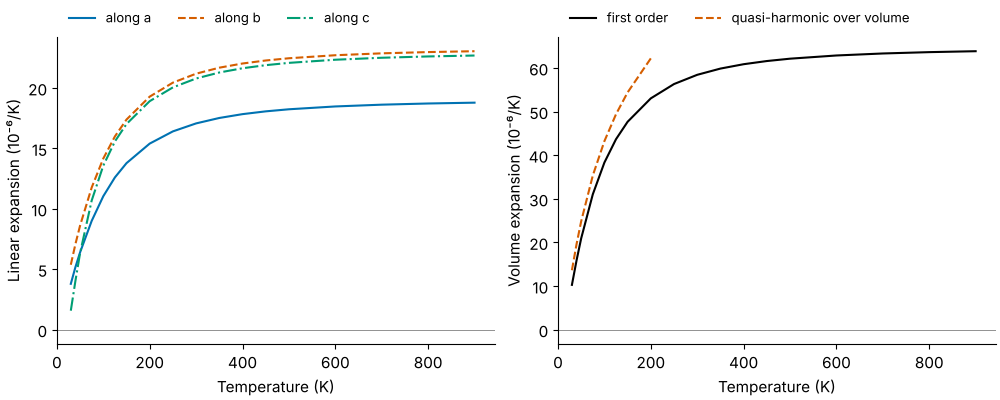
The coefficients of thermal expansion of F1, along the conventional cell's axes to first order (left) and of its volume (right). The first-order curves end before the strain from warming passes 1.7% in the mean or 3% in one direction. The quasi-harmonic curve ends where its least free energy leaves the volumes in the fit, or at 1,000 K.

#### The quasi-harmonic approximation over volume

At each of these volumes the cell's shape and the atoms were relaxed in the static potential, and the phonons were calculated again. Energies are in meV per atom, the static one being measured from the static minimum.

| Change (%) | Volume (Å³/atom) | Static energy | Static pressure (GPa) | Lowest mode (THz) | Mean (THz) | Phonons' free energy at 0 K | 300 K | 600 K | 900 K | In the fit |
| --- | --- | --- | --- | --- | --- | --- | --- | --- | --- | --- |
| −3.5 | 12.946 | 1.43 | 1.080 | 0.12 | 9.016 | 55.93 | 18.18 | −84.71 | −225.35 | yes |
| −2.0 | 13.147 | 0.43 | 0.543 | 0.15 | 8.956 | 55.56 | 17.48 | −85.97 | −227.21 | yes |
| −1.0 | 13.281 | 0.10 | 0.246 | 0.14 | 8.921 | 55.34 | 17.05 | −86.77 | −228.38 | yes |
| 0.0 | 13.415 | 0.00 | 0.000 | 0.12 | 8.891 | 55.16 | 16.63 | −87.54 | −229.52 | yes |
| 1.0 | 13.549 | 0.08 | −0.194 | 0.10 | 8.866 | 55.00 | 16.26 | −88.22 | −230.52 | yes |
| 2.0 | 13.683 | 0.31 | −0.338 | 0.06 | 8.845 | 54.87 | 15.91 | −88.88 | −231.50 | yes |
| 3.5 | 13.885 | 0.83 | −0.478 | 0.06i | 8.823 | 54.73 | 15.44 | −89.78 | −232.83 | no |
| 5.0 | 14.086 | 1.49 | −0.565 | 0.12i | 8.807 | 54.63 | 15.10 | −90.42 | −233.78 | no |
| 7.0 | 14.354 | 2.51 | −0.650 | 0.35i | 8.790 | 54.53 | 14.87 | −90.77 | −234.21 | no |
| 9.5 | 14.690 | 3.88 | −0.624 | 0.43i | 8.790 | 54.53 | 14.96 | −90.54 | −233.82 | no |

Modes that are imaginary or under 0.1 THz are left out of the sums, and take their entropy with them. So the fit uses the longest run of volumes round the static one in which a real lowest mode keeps a third of its frequency, the share that is left out changes by under 0.05%, the cell relaxed, and the results lie on smooth curves.

The static energy is fitted by a third-order Birch–Murnaghan curve, which gives the calculated pressures within 0.02 GPa, and the phonons' free energy by a parabola, which misses it at 300 K by at most 0.009 meV per atom. Their sum F is least at the equilibrium volume. There B = V·∂²F/∂V², α = (∂s/∂V)/B with s the entropy, and Cp = Cv + T·V·B·α².

| T (K) | Volume (Å³/atom) | B (GPa) | α volume (10⁻⁶/K) | The same to first order | Cp (J/(K mol of atoms)) |
| --- | --- | --- | --- | --- | --- |
| 0 | 13.5350 | 21.3 | 0.0 | 0.0 | 0.000 |
| 50 | 13.5424 | 20.8 | 24.9 | 20.9 | 4.751 |
| 75 | 13.5527 | 20.3 | 35.3 | 31.0 | 7.817 |
| 100 | 13.5660 | 19.8 | 43.2 | 38.3 | 10.497 |
| 125 | 13.5816 | 19.3 | 49.4 | 43.7 | 12.747 |
| 150 | 13.5994 | 18.7 | 54.4 | 47.7 | 14.606 |
| 200 | 13.6392 | 17.6 | 62.2 | 53.0 | 17.408 |

By 250 K the least free energy has left the volumes in the fit, and no value is given.

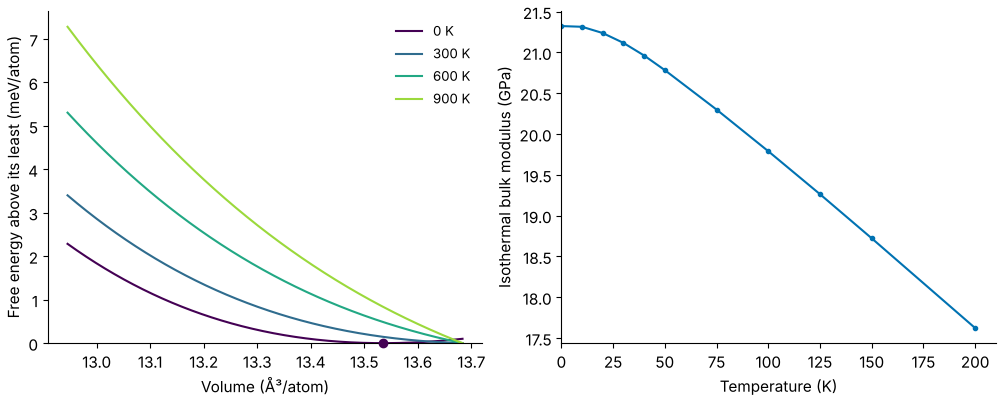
The fitted quasi-harmonic free energy of F1 against volume, each curve measured from its own lowest value, with a dot on each minimum that lies inside the range (left). The bulk modulus is the curvature at the minimum (right).

#### Error bars

The first-order calculation was repeated with a supercell of 200 atoms, a mesh of 8×6×4 and strains of ±1.0%. Its lowest mode is 0.78i THz. At 300 K the two runs give the following.

| Run | α along a (10⁻⁶/K) | along b | along c | α volume | γ = αBV/Cv | Static B (GPa) | Cp (J/(K mol of atoms)) | Entropy (J/(K mol of atoms)) |
| --- | --- | --- | --- | --- | --- | --- | --- | --- |
| Main | 17.07 | 21.18 | 20.78 | 58.42 | 0.51 | 21.98 | 20.72 | 25.08 |
| Repeated | 19.25 | 22.28 | 20.08 | 61.07 | 0.53 | 22.09 | 20.69 | 24.98 |

The route over volume ends at 200 K, so the two theories' difference there is carried to 300 K in proportion to the temperature.

The potential was tested against r²SCAN+rVV10 in a cell of 40 atoms of F1, at rest and with every atom moved at random by about 0.06 Å along each axis, one way and then the opposite way. The part of the forces that changes sign is harmonic, and the part that keeps its sign is anharmonic.

| Part | DFT's rms force (eV/Å) | The potential's over DFT's, by least squares | Rms miss |
| --- | --- | --- | --- |
| Harmonic | 1.1811 | 0.98 | 6% |
| Anharmonic | 0.2873 | 0.99 | 5% |

Scaling each set of constants to match DFT gives a further row. The expansion goes as the cubic constants over the square of the harmonic ones, γ as their plain ratio, B as the harmonic ones, and the entropy as −1.5R times their logarithm.

| Value | Source | Arithmetic | Change |
| --- | --- | --- | --- |
| Volume expansion, first order (10⁻⁶/K) | supercell, mesh and strain | 61.07 − 58.42 | 2.65 |
| Volume expansion, first order (10⁻⁶/K) | the two theories | (62.18 − 53.02) × 300/200 | 13.74 |
| Volume expansion, first order (10⁻⁶/K) | the potential against DFT | 58.42 × (0.98²/0.99 − 1) | −1.75 |
| Grüneisen parameter, αBV/Cv | supercell, mesh and strain | 0.53 − 0.51 | 0.02 |
| Grüneisen parameter, αBV/Cv | the two theories | 13.74 × 0.0087, which is BV/Cv in 10⁶ K | 0.12 |
| Grüneisen parameter, αBV/Cv | the potential against DFT | 0.51 × (0.98/0.99 − 1) | −0.01 |
| Cp (J/(K mol of atoms)) | supercell, mesh and strain | 20.69 − 20.72 | −0.03 |
| Cp (J/(K mol of atoms)) | the expansion's bar | 2 × 14.10/58.42 × 0.25, which is Cp − Cv | 0.12 |
| Vibrational entropy (J/(K mol of atoms)) | supercell, mesh and strain | 24.98 − 25.08 | −0.10 |
| Vibrational entropy (J/(K mol of atoms)) | the potential against DFT | 1.5R × ln 0.98 | −0.25 |
| Static bulk modulus (GPa) | supercell, mesh and strain | 22.09 − 21.98 | 0.11 |
| Static bulk modulus (GPa) | the potential against DFT | 21.98 × (1/0.98 − 1) | 0.45 |

A value's bar is the root of the sum of the squares of its changes, and at least one in the last place that is printed.

### The polymorph's values

| At 300 K | Value | Error bar | The bar covers |
| --- | --- | --- | --- |
| Volume expansion, first order (10⁻⁶/K) | 58.4 | ±14.1 | supercell, mesh and strain; the two theories; the potential against DFT |
| Grüneisen parameter, αBV/Cv | 0.51 | ±0.12 | supercell, mesh and strain; the two theories; the potential against DFT |
| Cp (J/(K mol of atoms)) | 20.72 | ±0.12 | supercell, mesh and strain; the expansion's bar |
| Vibrational entropy (J/(K mol of atoms)) | 25.08 | ±0.27 | supercell, mesh and strain; the potential against DFT |
| Static bulk modulus (GPa) | 22.0 | ±0.5 | supercell, mesh and strain; the potential against DFT |
| Cp (J/(g K)) | 0.498 | ±0.003 | supercell, mesh and strain; the expansion's bar |
| Debye temperature of the hot limit, from the mean square frequency (K) | 664 | not calculated | nothing |

The linear expansion of F1 at 300 K, to first order and in 10⁻⁶/K, is:

| Run | Along a | Along b | Along c | Least principal value | Middle | Greatest |
| --- | --- | --- | --- | --- | --- | --- |
| Main | 17.1 | 21.2 | 20.8 | 12.4 | 22.3 | 23.7 |
| Repeated with other settings | 19.2 | 22.3 | 20.1 | 12.5 | 24.1 | 24.5 |

As a test, six supercells were drawn from the harmonic phonons' own distribution of displacements, with zero-point motion. This is the rms force that the harmonic constants miss in them, as a share of the whole, at the first of 100, 300 and 600 K where it passes 40%. A large share need not shift an element's mean frequency much.

| T (K) | All atoms of F1 | F | V | Dy | Pb |
| --- | --- | --- | --- | --- | --- |
| 600 | 47% | 49% | 39% | 39% | 55% |

No bar covers anharmonicity beyond the quasi-harmonic level or the functional's error. The test against DFT enters only as overall ratios of the forces in a fixed cell, and strains nothing, so the potential's error can be far over these bars, most of all in the bulk modulus. In F1 47% of the rms force at 600 K isn't harmonic, so its values at that temperature and above are rough. No separate long-range electric term is added to the phonons, so the splitting of longitudinal from transverse optical modes is missing at Γ and rough near it. Values above room temperature assume that the phase survives.

## Powder patterns and thermal motion of polymorph F1

DFT here is VASP in r²SCAN+rVV10.

The phonons here are calculated in the learned interatomic potential that was used for the structure search.

A powder pattern is how a laboratory would recognise the phase. The lines' places follow from the cell by Bragg's law, λ = 2d sin θ, and their strengths from the structure factor F = Σ f·exp(−2π² g·U·g)·exp(2πi g·r), summed over the atoms. Here g is the reciprocal vector of length 1/d, r an atom's place, U its tensor of mean square displacements, and f its scattering strength. For X-rays f starts at the atomic number and falls with sin θ/λ, and for neutrons it's a fixed length, which doesn't grow with the atomic number. Both come from standard tables for neutral, natural atoms. The wavelength is set to λ = 1.5406 Å (copper Kα₁) throughout.

Polymorph F1's values are those of ordering F1-1 (P1, 40 atoms) alone. It stands for 100% of the weight at 300 K, which is its own and that of any other orderings that weren't calculated and are assigned to it. It is periodic, so disorder among the sites isn't included.

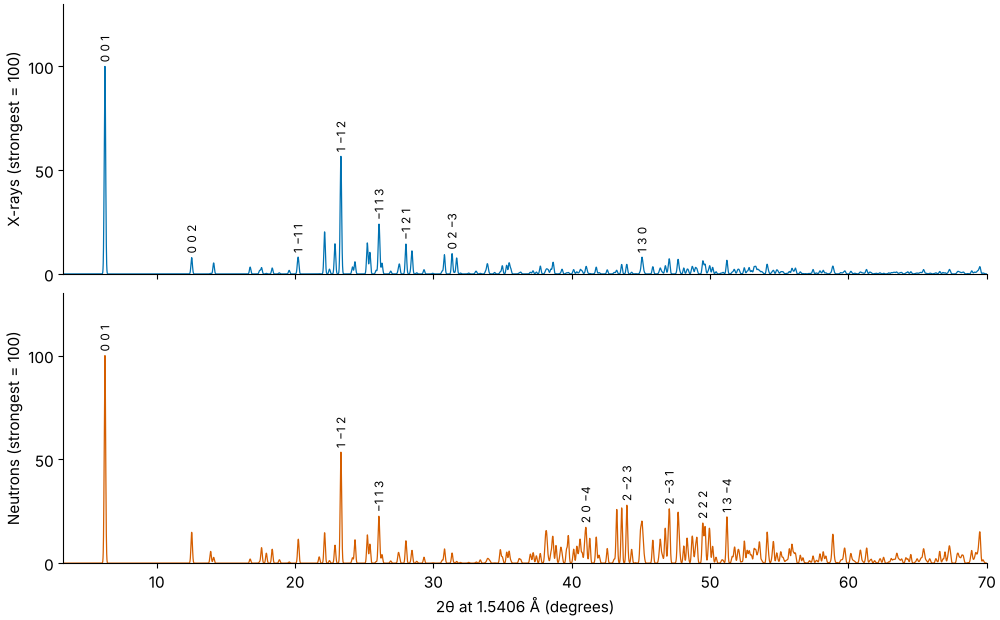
The calculated powder pattern of F1, for X-rays (top) and neutrons (bottom). Lines are given a full width of 0.12°, and some strong peaks are labelled, in the conventional cell of F1, by the reflection that adds the most at their top.

### Polymorph F1

DFT's static cell, in P1, has a = 5.371, b = 7.149 and c = 14.044 Å, with α = 90.3°, β = 94.4° and γ = 101.1°. The thermal strain comes from the learned potential's phonons in twelve strained cells. To first order it is the elastic compliance times Σ E·γ/V, where E is a mode's energy with its zero-point part, γ its Grüneisen tensor and V the volume. At 300 K that gives 0.64%, 0.77% and 0.77% along a, b and c. The cell then has a = 5.406, b = 7.204 and c = 14.151 Å, with α = 90.3°, β = 94.2° and γ = 101.2°, which is 2.2% larger in volume. The fractional coordinates are left as DFT's.

#### Thermal motion

An atom of mass m has U = Σ E·e·e*/(m·ω²), averaged over the mesh's wave vectors and summed over the branches, where E is a mode's energy with its zero-point part and e the atom's part of its eigenvector. These come from the learned potential's harmonic phonons, on a mesh of 12×8×4. A finite mesh misses a little of the longest waves' motion. At 300 K the distinct sites have the following, in Å², with B = 8π²U for the mean.

| Element and Wyckoff letter | x | y | z | Least U | Middle | Greatest | Mean U | B |
| --- | --- | --- | --- | --- | --- | --- | --- | --- |
| F a | 0.2386 | 0.5627 | 0.2677 | 0.0126 | 0.0410 | 0.0517 | 0.0351 | 2.77 |
| F a | 0.5181 | 0.2842 | 0.6478 | 0.0090 | 0.0152 | 0.0181 | 0.0141 | 1.11 |
| F a | 0.0097 | 0.2324 | 0.6843 | 0.0086 | 0.0143 | 0.0203 | 0.0144 | 1.14 |
| F a | 0.8819 | 0.1998 | 0.3243 | 0.0121 | 0.0388 | 0.0474 | 0.0328 | 2.59 |
| F a | 0.3543 | 0.6699 | 0.1017 | 0.0106 | 0.0221 | 0.0317 | 0.0215 | 1.70 |
| F a | 0.8418 | 0.2973 | 0.0636 | 0.0095 | 0.0188 | 0.0233 | 0.0172 | 1.36 |
| F a | 0.8619 | 0.9794 | 0.8438 | 0.0094 | 0.0166 | 0.0344 | 0.0201 | 1.59 |
| F a | 0.6412 | 0.9742 | 0.5797 | 0.0106 | 0.0208 | 0.0268 | 0.0194 | 1.53 |
| F a | 0.1034 | 0.0537 | 0.5364 | 0.0129 | 0.0180 | 0.0291 | 0.0200 | 1.58 |
| F a | 0.2833 | 0.5931 | 0.7012 | 0.0096 | 0.0166 | 0.0210 | 0.0157 | 1.24 |
| F a | 0.0881 | 0.8703 | 0.2928 | 0.0113 | 0.0352 | 0.0384 | 0.0283 | 2.24 |
| F a | 0.9756 | 0.6442 | 0.9455 | 0.0074 | 0.0175 | 0.0199 | 0.0149 | 1.18 |
| F a | 0.7367 | 0.8974 | 0.0275 | 0.0095 | 0.0170 | 0.0233 | 0.0166 | 1.31 |
| F a | 0.4469 | 0.2585 | 0.2640 | 0.0129 | 0.0252 | 0.0498 | 0.0293 | 2.31 |
| F a | 0.4186 | 0.0010 | 0.7606 | 0.0072 | 0.0187 | 0.0345 | 0.0201 | 1.59 |
| F a | 0.7762 | 0.8428 | 0.4279 | 0.0106 | 0.0185 | 0.0470 | 0.0253 | 2.00 |
| F a | 0.4841 | 0.0762 | 0.4138 | 0.0147 | 0.0217 | 0.0323 | 0.0229 | 1.81 |
| F a | 0.3914 | 0.3887 | 0.4363 | 0.0114 | 0.0182 | 0.0257 | 0.0184 | 1.46 |
| F a | 0.1826 | 0.9735 | 0.1287 | 0.0118 | 0.0189 | 0.0303 | 0.0204 | 1.61 |
| F a | 0.8489 | 0.3312 | 0.4874 | 0.0123 | 0.0220 | 0.0259 | 0.0201 | 1.59 |
| F a | 0.8151 | 0.5263 | 0.7655 | 0.0075 | 0.0160 | 0.0203 | 0.0146 | 1.15 |
| F a | 0.7597 | 0.5260 | 0.3450 | 0.0144 | 0.0303 | 0.0461 | 0.0303 | 2.39 |
| F a | 0.0983 | 0.6927 | 0.5278 | 0.0100 | 0.0192 | 0.0238 | 0.0177 | 1.39 |
| F a | 0.2867 | 0.9714 | 0.9412 | 0.0099 | 0.0148 | 0.0186 | 0.0144 | 1.14 |
| F a | 0.5305 | 0.8796 | 0.2405 | 0.0128 | 0.0307 | 0.0460 | 0.0299 | 2.36 |
| F a | 0.4562 | 0.6500 | 0.8921 | 0.0096 | 0.0175 | 0.0217 | 0.0163 | 1.29 |
| F a | 0.9692 | 0.8431 | 0.6738 | 0.0097 | 0.0197 | 0.0284 | 0.0192 | 1.52 |
| F a | 0.6353 | 0.6300 | 0.5644 | 0.0136 | 0.0206 | 0.0282 | 0.0208 | 1.64 |
| F a | 0.5739 | 0.2995 | 0.8991 | 0.0100 | 0.0130 | 0.0249 | 0.0160 | 1.26 |
| F a | 0.0614 | 0.3107 | 0.8831 | 0.0113 | 0.0168 | 0.0182 | 0.0154 | 1.22 |
| F a | 0.9066 | 0.6503 | 0.1500 | 0.0137 | 0.0182 | 0.0206 | 0.0175 | 1.38 |
| F a | 0.3413 | 0.3117 | 0.0571 | 0.0085 | 0.0194 | 0.0225 | 0.0168 | 1.33 |
| V a | 0.2251 | 0.7664 | 0.2062 | 0.0108 | 0.0117 | 0.0152 | 0.0126 | 0.99 |
| V a | 0.6387 | 0.2888 | 0.3684 | 0.0109 | 0.0130 | 0.0155 | 0.0131 | 1.04 |
| V a | 0.8631 | 0.8472 | 0.5471 | 0.0077 | 0.0104 | 0.0123 | 0.0101 | 0.80 |
| Dy a | 0.1492 | 0.7519 | 0.8159 | 0.0063 | 0.0081 | 0.0088 | 0.0077 | 0.61 |
| Dy a | 0.6410 | 0.5509 | 0.0163 | 0.0066 | 0.0090 | 0.0115 | 0.0090 | 0.71 |
| Dy a | 0.2263 | 0.4155 | 0.5745 | 0.0081 | 0.0085 | 0.0126 | 0.0098 | 0.77 |
| Pb a | 0.0329 | 0.1110 | 0.9989 | 0.0074 | 0.0084 | 0.0185 | 0.0114 | 0.90 |
| Pb a | 0.7254 | 0.2285 | 0.7762 | 0.0060 | 0.0078 | 0.0095 | 0.0077 | 0.61 |

| T (K) | Mean U of F | Mean U of V | Mean U of Dy | Mean U of Pb |
| --- | --- | --- | --- | --- |
| 0 | 0.0046 | 0.0018 | 0.0011 | 0.0010 |
| 100 | 0.0083 | 0.0045 | 0.0032 | 0.0034 |
| 200 | 0.0142 | 0.0082 | 0.0060 | 0.0064 |
| 300 | 0.0205 | 0.0120 | 0.0088 | 0.0096 |
| 400 | 0.0269 | 0.0158 | 0.0117 | 0.0127 |
| 600 | 0.0400 | 0.0235 | 0.0176 | 0.0191 |
| 900 | 0.0596 | 0.0352 | 0.0263 | 0.0286 |

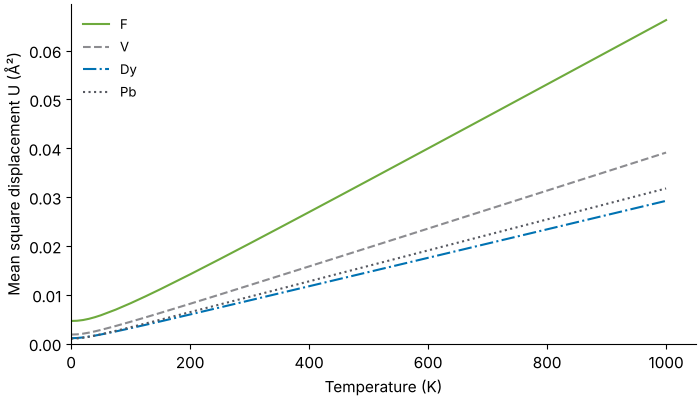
The harmonic mean square displacement along one direction in F1, averaged over directions and over each element's atoms. What remains at 0 K is zero-point motion.

#### The strongest X-ray line, worked through

For 0 0 1, d = 14.1099 Å, so 2θ = 6.26° and sin θ/λ = 0.0354 per Å. Each element's sum is over its atoms in the calculated cell of 40, and holds their phases and thermal factors.

| Element | f (electrons) | Sum, real part | Imaginary part |
| --- | --- | --- | --- |
| F | 8.91 | −0.761 | −0.116 |
| V | 22.59 | −1.361 | 1.405 |
| Dy | 65.28 | 0.504 | −1.263 |
| Pb | 81.34 | 1.162 | −0.992 |

Adding f times each sum gives |F| = 160.1 electrons. The line's strength is |F|² times the number of equivalent reflections, 2, times the Lorentz and polarisation factor (1 + cos²2θ)/(sin²θ·cos θ) = 668.1. Neutrons have the same form without the factor 1 + cos²2θ.

#### Lines

From 2θ = 3.1° to 70°, 280 distinct reflections reach 1% of the strongest for X-rays or for neutrons. These are the 150 strongest. Reflections that overlap are listed apart.

| h k l | d (Å) | 2θ (°) | Equivalents | X-ray F (electrons) | X-ray strength (strongest = 100) | Neutron F (fm) | Neutron strength (strongest = 100) |
| --- | --- | --- | --- | --- | --- | --- | --- |
| 0 0 1 | 14.1099 | 6.26 | 2 | 160.1 | 100.0 | 35.5 | 100.0 |
| 0 1 0 | 7.0647 | 12.52 | 2 | 62.4 | 3.8 | 18.7 | 6.9 |
| 0 0 2 | 7.0550 | 12.54 | 2 | 66.4 | 4.2 | 20.2 | 8.1 |
| 0 1 −1 | 6.3667 | 13.90 | 2 | 19.1 | 0.3 | 18.7 | 5.7 |
| 0 1 1 | 6.2687 | 14.12 | 2 | 83.8 | 5.3 | 13.3 | 2.8 |
| 1 0 0 | 5.2869 | 16.76 | 2 | 78.8 | 3.3 | 13.3 | 2.0 |
| 0 1 −2 | 5.0411 | 17.58 | 2 | 79.2 | 3.0 | 27.0 | 7.4 |
| 0 1 2 | 4.9444 | 17.93 | 2 | 24.5 | 0.3 | 22.1 | 4.8 |
| 1 0 1 | 4.8310 | 18.35 | 2 | 80.6 | 2.9 | 26.7 | 6.7 |
| 1 0 −2 | 4.3949 | 20.19 | 2 | 95.4 | 3.3 | 9.4 | 0.7 |
| 1 −1 1 | 4.3845 | 20.24 | 2 | 125.4 | 5.7 | 37.8 | 11.1 |
| 1 0 2 | 4.0837 | 21.75 | 2 | 18.5 | 0.1 | 21.2 | 3.0 |
| −1 1 2 | 4.0125 | 22.14 | 2 | 260.0 | 20.3 | 47.4 | 14.7 |
| 1 1 0 | 3.8840 | 22.88 | 2 | 185.4 | 9.6 | 26.4 | 4.3 |
| 0 1 3 | 3.8805 | 22.90 | 2 | 136.6 | 5.2 | 27.3 | 4.6 |
| 1 −1 2 | 3.8139 | 23.30 | 2 | 349.9 | 33.0 | 69.5 | 28.5 |
| 1 1 −1 | 3.8104 | 23.33 | 2 | 305.0 | 25.0 | 66.7 | 26.2 |
| 1 1 1 | 3.6823 | 24.15 | 2 | 116.3 | 3.4 | 21.7 | 2.6 |
| 1 0 −3 | 3.6554 | 24.33 | 2 | 154.5 | 5.9 | 45.5 | 11.2 |
| 0 0 4 | 3.5275 | 25.23 | 2 | 241.2 | 13.3 | 51.6 | 13.5 |
| 1 1 −2 | 3.5027 | 25.41 | 2 | 215.1 | 10.4 | 42.8 | 9.2 |
| −1 1 3 | 3.4186 | 26.04 | 2 | 268.7 | 15.4 | 60.3 | 17.3 |
| 0 2 1 | 3.4111 | 26.10 | 2 | 246.2 | 12.9 | 42.7 | 8.6 |
| 1 0 3 | 3.3879 | 26.28 | 2 | 157.2 | 5.2 | 29.6 | 4.1 |
| 1 −2 0 | 3.2450 | 27.46 | 2 | 90.5 | 1.6 | 31.8 | 4.4 |
| 1 −1 3 | 3.2356 | 27.55 | 2 | 151.0 | 4.3 | 23.4 | 2.4 |
| 0 2 −2 | 3.1833 | 28.01 | 2 | 148.6 | 4.0 | 26.9 | 3.0 |
| −1 2 1 | 3.1827 | 28.01 | 2 | 214.5 | 8.4 | 39.9 | 6.6 |
| 0 2 2 | 3.1344 | 28.45 | 2 | 242.7 | 10.4 | 36.6 | 5.4 |
| 1 0 −4 | 3.0436 | 29.32 | 2 | 111.1 | 2.0 | 27.3 | 2.8 |
| 1 1 3 | 2.9013 | 30.79 | 2 | 247.9 | 9.2 | 39.8 | 5.5 |
| 0 2 −3 | 2.8511 | 31.35 | 2 | 260.9 | 9.8 | 38.1 | 4.9 |
| 0 0 5 | 2.8220 | 31.68 | 2 | 234.0 | 7.7 | 15.8 | 0.8 |
| 2 0 0 | 2.6434 | 33.88 | 2 | 171.0 | 3.5 | 22.9 | 1.5 |
| 2 −1 1 | 2.5741 | 34.83 | 2 | 70.3 | 0.6 | 39.4 | 4.3 |
| 2 0 1 | 2.5630 | 34.98 | 2 | 186.3 | 3.9 | 32.9 | 3.0 |
| −2 1 2 | 2.5411 | 35.29 | 2 | 178.1 | 3.5 | 32.1 | 2.8 |
| 1 1 4 | 2.5286 | 35.47 | 2 | 217.9 | 5.2 | 46.3 | 5.7 |
| 2 −1 2 | 2.4275 | 37.00 | 2 | 85.9 | 0.7 | 39.5 | 3.9 |
| 1 0 5 | 2.4141 | 37.21 | 2 | 45.5 | 0.2 | 43.1 | 4.5 |
| 1 2 −3 | 2.4000 | 37.44 | 2 | 96.5 | 0.9 | 38.2 | 3.5 |
| 1 −1 5 | 2.3622 | 38.06 | 2 | 44.6 | 0.2 | 40.1 | 3.8 |
| 1 1 −5 | 2.3591 | 38.12 | 2 | 113.0 | 1.2 | 60.5 | 8.6 |
| 0 3 0 | 2.3549 | 38.19 | 2 | 42.5 | 0.2 | 52.4 | 6.4 |
| 1 −2 4 | 2.3543 | 38.20 | 2 | 133.9 | 1.7 | 44.0 | 4.5 |
| −2 2 1 | 2.3373 | 38.49 | 2 | 155.1 | 2.2 | 44.6 | 4.6 |
| 2 1 0 | 2.3307 | 38.60 | 2 | 113.3 | 1.2 | 56.8 | 7.4 |
| 1 −3 0 | 2.3270 | 38.66 | 2 | 206.7 | 3.9 | 47.7 | 5.2 |
| 0 3 1 | 2.3155 | 38.86 | 2 | 34.0 | 0.1 | 61.4 | 8.5 |
| 2 −2 1 | 2.2960 | 39.20 | 2 | 60.5 | 0.3 | 54.6 | 6.6 |
| 1 2 3 | 2.2908 | 39.30 | 2 | 15.1 | 0.0 | 35.5 | 2.8 |
| 2 1 1 | 2.2727 | 39.62 | 2 | 77.6 | 0.5 | 54.2 | 6.4 |
| −2 2 2 | 2.2657 | 39.75 | 2 | 87.5 | 0.7 | 76.7 | 12.8 |
| 2 −1 3 | 2.2444 | 40.15 | 2 | 139.2 | 1.6 | 47.9 | 4.9 |
| 2 0 3 | 2.2327 | 40.36 | 2 | 111.9 | 1.0 | 61.7 | 8.0 |
| 0 2 −5 | 2.2259 | 40.49 | 2 | 66.0 | 0.4 | 41.0 | 3.5 |
| 0 3 2 | 2.2209 | 40.59 | 2 | 81.2 | 0.5 | 58.9 | 7.3 |
| 0 1 6 | 2.2185 | 40.64 | 2 | 136.9 | 1.5 | 40.8 | 3.5 |
| 1 0 −6 | 2.2123 | 40.75 | 2 | 113.7 | 1.0 | 47.4 | 4.7 |
| 1 2 −4 | 2.2036 | 40.92 | 2 | 55.5 | 0.2 | 53.7 | 5.9 |
| 1 −3 2 | 2.2004 | 40.98 | 2 | 49.3 | 0.2 | 55.8 | 6.4 |
| 2 0 −4 | 2.1974 | 41.04 | 2 | 205.3 | 3.4 | 77.2 | 12.2 |
| 0 2 5 | 2.1843 | 41.30 | 2 | 52.1 | 0.2 | 76.8 | 12.0 |
| −1 2 5 | 2.1607 | 41.77 | 2 | 205.8 | 3.2 | 79.4 | 12.5 |
| 0 3 −3 | 2.1222 | 42.57 | 2 | 163.7 | 2.0 | 60.5 | 7.0 |
| 1 2 4 | 2.0918 | 43.22 | 2 | 87.6 | 0.5 | 41.6 | 3.2 |
| 1 0 6 | 2.0902 | 43.25 | 2 | 108.5 | 0.8 | 75.4 | 10.6 |
| 0 3 3 | 2.0896 | 43.26 | 2 | 87.0 | 0.5 | 83.7 | 13.1 |
| 1 1 −6 | 2.0739 | 43.61 | 2 | 219.0 | 3.3 | 79.2 | 11.5 |
| 1 −3 3 | 2.0738 | 43.61 | 2 | 133.4 | 1.2 | 90.5 | 15.1 |
| 1 −1 6 | 2.0580 | 43.96 | 2 | 210.1 | 3.0 | 87.1 | 13.8 |
| 2 −2 3 | 2.0562 | 44.00 | 2 | 168.3 | 1.9 | 94.1 | 16.0 |
| 2 0 4 | 2.0419 | 44.33 | 2 | 111.4 | 0.8 | 61.0 | 6.6 |
| 2 1 −4 | 2.0140 | 44.97 | 2 | 114.1 | 0.8 | 82.6 | 11.9 |
| 1 3 0 | 2.0100 | 45.07 | 2 | 329.3 | 7.0 | 94.4 | 15.5 |
| −2 2 4 | 2.0063 | 45.16 | 2 | 124.7 | 1.0 | 47.4 | 3.9 |
| 1 3 1 | 1.9773 | 45.85 | 2 | 213.6 | 2.8 | 75.7 | 9.7 |
| −1 3 4 | 1.9555 | 46.40 | 2 | 182.0 | 2.0 | 72.8 | 8.8 |
| −2 3 1 | 1.9512 | 46.51 | 2 | 114.8 | 0.8 | 42.5 | 3.0 |
| 2 2 0 | 1.9420 | 46.74 | 2 | 64.9 | 0.3 | 44.9 | 3.3 |
| 2 2 −1 | 1.9414 | 46.75 | 2 | 101.2 | 0.6 | 56.4 | 5.2 |
| 0 3 4 | 1.9413 | 46.76 | 2 | 147.1 | 1.3 | 55.7 | 5.1 |
| 0 2 6 | 1.9403 | 46.78 | 2 | 184.0 | 2.0 | 49.3 | 4.0 |
| 1 0 −7 | 1.9332 | 46.96 | 2 | 148.3 | 1.3 | 68.9 | 7.7 |
| −1 2 6 | 1.9311 | 47.02 | 2 | 174.0 | 1.8 | 44.2 | 3.2 |
| 2 −3 1 | 1.9298 | 47.05 | 2 | 253.9 | 3.8 | 85.3 | 11.7 |
| 1 −3 4 | 1.9296 | 47.06 | 2 | 132.9 | 1.0 | 58.8 | 5.6 |
| 0 1 7 | 1.9285 | 47.08 | 2 | 125.4 | 0.9 | 59.4 | 5.7 |
| 2 −2 4 | 1.9070 | 47.65 | 2 | 194.6 | 2.2 | 55.5 | 4.9 |
| 2 2 −2 | 1.9052 | 47.70 | 2 | 298.0 | 5.0 | 108.3 | 18.5 |
| 1 2 5 | 1.9015 | 47.79 | 2 | 154.0 | 1.3 | 60.2 | 5.7 |
| −1 1 7 | 1.8904 | 48.09 | 2 | 226.6 | 2.9 | 72.8 | 8.3 |
| 2 1 4 | 1.8818 | 48.33 | 2 | 176.4 | 1.7 | 84.7 | 11.1 |
| 2 −1 5 | 1.8689 | 48.68 | 2 | 189.1 | 1.9 | 56.7 | 4.9 |
| 2 −3 2 | 1.8682 | 48.70 | 2 | 137.7 | 1.0 | 62.2 | 5.9 |
| 2 1 −5 | 1.8658 | 48.77 | 2 | 184.4 | 1.8 | 61.0 | 5.7 |
| 2 0 5 | 1.8597 | 48.94 | 2 | 229.2 | 2.8 | 67.4 | 6.9 |
| −2 2 5 | 1.8559 | 49.05 | 2 | 204.7 | 2.2 | 87.5 | 11.5 |
| 2 2 2 | 1.8412 | 49.46 | 2 | 316.2 | 5.2 | 108.5 | 17.5 |
| 1 0 7 | 1.8373 | 49.57 | 2 | 141.1 | 1.0 | 53.4 | 4.2 |
| −2 3 3 | 1.8350 | 49.64 | 2 | 278.9 | 4.0 | 102.1 | 15.4 |
| 0 3 −5 | 1.8255 | 49.92 | 2 | 118.7 | 0.7 | 76.5 | 8.6 |
| 1 2 −6 | 1.8235 | 49.98 | 2 | 156.0 | 1.2 | 55.5 | 4.5 |
| −2 1 6 | 1.8234 | 49.98 | 2 | 211.7 | 2.3 | 67.2 | 6.6 |
| 1 −1 7 | 1.8165 | 50.18 | 2 | 249.3 | 3.1 | 74.0 | 7.9 |
| −1 3 5 | 1.8082 | 50.43 | 2 | 145.3 | 1.1 | 44.4 | 2.8 |
| 1 −3 5 | 1.7827 | 51.20 | 2 | 235.2 | 2.7 | 83.4 | 9.8 |
| 1 3 −4 | 1.7816 | 51.23 | 2 | 254.1 | 3.1 | 87.3 | 10.7 |
| 0 0 8 | 1.7637 | 51.79 | 2 | 79.1 | 0.3 | 46.8 | 3.0 |
| 0 4 −1 | 1.7567 | 52.02 | 2 | 163.8 | 1.3 | 56.7 | 4.4 |
| 2 2 3 | 1.7542 | 52.10 | 2 | 188.8 | 1.7 | 56.2 | 4.3 |
| −2 3 4 | 1.7428 | 52.46 | 2 | 208.9 | 2.0 | 65.2 | 5.7 |
| 1 1 7 | 1.7422 | 52.48 | 2 | 139.3 | 0.9 | 52.2 | 3.7 |
| 0 2 7 | 1.7363 | 52.67 | 2 | 164.7 | 1.2 | 63.0 | 5.3 |
| −1 4 2 | 1.7315 | 52.83 | 2 | 197.1 | 1.7 | 57.3 | 4.4 |
| 1 −4 2 | 1.7264 | 53.00 | 2 | 183.6 | 1.5 | 47.9 | 3.0 |
| 0 4 −2 | 1.7212 | 53.17 | 2 | 242.9 | 2.6 | 67.5 | 6.0 |
| 3 −2 0 | 1.7168 | 53.32 | 2 | 221.3 | 2.2 | 58.5 | 4.5 |
| 3 −1 2 | 1.7095 | 53.57 | 2 | 178.8 | 1.4 | 84.3 | 9.3 |
| 3 0 −3 | 1.6933 | 54.12 | 2 | 280.0 | 3.3 | 97.7 | 12.2 |
| −1 1 8 | 1.6819 | 54.52 | 2 | 121.2 | 0.6 | 50.1 | 3.2 |
| 3 0 2 | 1.6798 | 54.59 | 2 | 176.6 | 1.3 | 75.3 | 7.2 |
| 1 3 −5 | 1.6736 | 54.81 | 2 | 204.7 | 1.7 | 61.3 | 4.7 |
| 2 0 −7 | 1.6654 | 55.10 | 2 | 92.3 | 0.3 | 50.8 | 3.2 |
| −3 1 4 | 1.6486 | 55.71 | 2 | 107.3 | 0.5 | 48.6 | 2.9 |
| 0 4 3 | 1.6430 | 55.92 | 2 | 219.1 | 1.9 | 68.1 | 5.6 |
| 3 1 −1 | 1.6397 | 56.04 | 2 | 144.4 | 0.8 | 58.1 | 4.1 |
| 3 0 −4 | 1.6270 | 56.52 | 2 | 161.1 | 1.0 | 56.5 | 3.8 |
| 1 3 5 | 1.6030 | 57.44 | 2 | 239.9 | 2.1 | 54.3 | 3.4 |
| 0 2 −8 | 1.5903 | 57.94 | 2 | 177.2 | 1.1 | 57.4 | 3.8 |
| −3 2 4 | 1.5847 | 58.17 | 2 | 201.4 | 1.5 | 59.4 | 4.0 |
| 0 0 9 | 1.5678 | 58.86 | 2 | 189.4 | 1.3 | 60.6 | 4.1 |
| 0 4 4 | 1.5672 | 58.88 | 2 | 106.1 | 0.4 | 59.6 | 4.0 |
| 1 1 8 | 1.5670 | 58.89 | 2 | 184.2 | 1.2 | 56.1 | 3.5 |
| −2 4 3 | 1.5477 | 59.70 | 2 | 108.2 | 0.4 | 53.1 | 3.1 |
| 0 1 −9 | 1.5368 | 60.16 | 2 | 172.8 | 1.0 | 60.2 | 3.9 |
| 2 0 −8 | 1.5218 | 60.82 | 2 | 123.5 | 0.5 | 55.9 | 3.3 |
| 1 4 −3 | 1.5203 | 60.89 | 2 | 106.1 | 0.4 | 52.4 | 2.9 |
| 0 4 −5 | 1.5103 | 61.33 | 2 | 108.3 | 0.4 | 60.3 | 3.8 |
| 3 1 −5 | 1.4643 | 63.48 | 2 | 165.7 | 0.8 | 54.7 | 3.0 |
| 3 1 4 | 1.4434 | 64.51 | 2 | 185.0 | 1.0 | 65.0 | 4.1 |
| 0 5 1 | 1.4032 | 66.59 | 2 | 178.9 | 0.9 | 73.5 | 5.1 |
| 2 0 −9 | 1.3960 | 66.98 | 2 | 120.9 | 0.4 | 71.9 | 4.8 |
| −3 4 1 | 1.3904 | 67.29 | 2 | 223.6 | 1.3 | 78.2 | 5.6 |
| 0 1 −10 | 1.3888 | 67.37 | 2 | 133.6 | 0.5 | 56.5 | 2.9 |
| 2 −5 0 | 1.3618 | 68.90 | 2 | 198.0 | 1.0 | 74.2 | 4.9 |
| 1 3 −8 | 1.3567 | 69.19 | 2 | 116.7 | 0.3 | 65.3 | 3.8 |
| 2 2 7 | 1.3541 | 69.34 | 2 | 215.3 | 1.1 | 59.9 | 3.2 |
| 2 4 −1 | 1.3523 | 69.45 | 2 | 235.2 | 1.4 | 83.3 | 6.1 |
| −4 1 1 | 1.3511 | 69.52 | 2 | 268.5 | 1.8 | 101.5 | 9.1 |

### Limits

As a test, six supercells were drawn from the harmonic phonons' own distribution of displacements, with zero-point motion. This is the rms force that the harmonic constants miss in them, as a share of the whole, at the first of 100, 300 and 600 K where it passes 40%. A large share need not shift an element's mean frequency much.

| T (K) | All atoms of F1 | F | V | Dy | Pb |
| --- | --- | --- | --- | --- | --- |
| 600 | 47% | 49% | 39% | 39% | 55% |

Texture, absorption, anomalous scattering and diffuse scattering are left out. Each ordering is periodic, so lines that come only from its order would be weaker, broader or absent in a disordered sample. Neutrons are strongly absorbed by natural Dy, and that absorption is left out. In F1 47% of the rms force at 600 K isn't harmonic, so its values at that temperature and above are rough. No separate long-range electric term is added to the phonons, so the splitting of longitudinal from transverse optical modes is missing at Γ and rough near it.

## Local structure and the atoms' vibrations of polymorph F1

The phonons here are calculated in the learned interatomic potential that was used for the structure search.

Total scattering and X-ray absorption fine structure see distances between atoms, blurred by vibration. Neighbours tend to move together, so the blur is less than their separate motions would give. For two atoms joined by the unit vector d, the mean square relative displacement is σ² = d·U₁·d + d·U₂·d − 2⟨(d·u₁)(d·u₂)⟩, where U is an atom's own mean square displacement and the last term is summed over all the phonons with their phases.

Polymorph F1's values are those of ordering F1-1 (P1, 40 atoms) alone. It stands for 100% of the weight at 300 K, which is its own and that of any other orderings that weren't calculated and are assigned to it. It is periodic, so disorder among the sites isn't included.

### Polymorph F1

The phonons are the learned potential's, from a supercell of 400 atoms and a mesh of 12×8×4 wave vectors. Distances are those of its static structure, with no thermal expansion.

#### Near contacts

Each row is a set of contacts that symmetry makes equal, in the first shell of its two elements. Two elements are listed if their shortest distance is within 1.25 times the larger of their nearest-neighbour distances. A shell ends at the widest gap in their distances that begins within 1.35 times the shortest. σ² is in Å². The last column is the share of the two atoms' separate motion at 300 K that their moving together removes.

| Pair | Length (Å) | In the primitive cell | σ² at 20 K | σ² at 100 K | σ² at 200 K | σ² at 300 K | σ² at 450 K | σ² at 600 K | Correlation |
| --- | --- | --- | --- | --- | --- | --- | --- | --- | --- |
| V–F | 1.693 | 1 | 0.0016 | 0.0016 | 0.0016 | 0.0017 | 0.0019 | 0.0022 | 94% |
| V–F | 1.694 | 1 | 0.0016 | 0.0016 | 0.0016 | 0.0016 | 0.0019 | 0.0022 | 92% |
| V–F | 1.697 | 1 | 0.0016 | 0.0016 | 0.0016 | 0.0017 | 0.0019 | 0.0022 | 93% |
| V–F | 1.706 | 1 | 0.0016 | 0.0016 | 0.0016 | 0.0017 | 0.0020 | 0.0023 | 93% |
| V–F | 1.706 | 1 | 0.0016 | 0.0016 | 0.0017 | 0.0018 | 0.0020 | 0.0024 | 91% |
| V–F | 1.706 | 1 | 0.0016 | 0.0016 | 0.0016 | 0.0017 | 0.0020 | 0.0023 | 94% |
| V–F | 1.710 | 1 | 0.0016 | 0.0016 | 0.0017 | 0.0018 | 0.0020 | 0.0024 | 94% |
| V–F | 1.729 | 1 | 0.0017 | 0.0017 | 0.0017 | 0.0018 | 0.0021 | 0.0025 | 94% |
| V–F | 1.732 | 1 | 0.0017 | 0.0017 | 0.0017 | 0.0018 | 0.0021 | 0.0025 | 94% |
| V–F | 1.784 | 1 | 0.0021 | 0.0023 | 0.0025 | 0.0030 | 0.0038 | 0.0047 | 89% |
| V–F | 1.808 | 1 | 0.0023 | 0.0024 | 0.0027 | 0.0031 | 0.0040 | 0.0050 | 87% |
| V–F | 1.825 | 1 | 0.0022 | 0.0022 | 0.0024 | 0.0027 | 0.0034 | 0.0042 | 86% |
| V–F | 1.853 | 1 | 0.0024 | 0.0024 | 0.0026 | 0.0030 | 0.0038 | 0.0048 | 87% |
| V–F | 1.862 | 1 | 0.0025 | 0.0025 | 0.0027 | 0.0032 | 0.0041 | 0.0050 | 88% |
| V–F | 1.876 | 1 | 0.0026 | 0.0026 | 0.0029 | 0.0034 | 0.0043 | 0.0054 | 83% |
| V–F | 1.924 | 1 | 0.0029 | 0.0030 | 0.0034 | 0.0041 | 0.0055 | 0.0069 | 86% |
| V–F | 1.932 | 1 | 0.0029 | 0.0031 | 0.0037 | 0.0046 | 0.0062 | 0.0079 | 81% |
| V–F | 1.936 | 1 | 0.0029 | 0.0030 | 0.0034 | 0.0041 | 0.0055 | 0.0069 | 82% |
| Dy–F | 2.112 | 1 | 0.0022 | 0.0023 | 0.0026 | 0.0031 | 0.0040 | 0.0050 | 79% |
| Dy–F | 2.135 | 1 | 0.0023 | 0.0024 | 0.0028 | 0.0034 | 0.0044 | 0.0056 | 85% |
| Dy–F | 2.166 | 1 | 0.0026 | 0.0027 | 0.0033 | 0.0041 | 0.0055 | 0.0070 | 80% |
| Dy–F | 2.174 | 1 | 0.0024 | 0.0025 | 0.0030 | 0.0037 | 0.0050 | 0.0064 | 80% |
| Dy–F | 2.193 | 1 | 0.0025 | 0.0027 | 0.0033 | 0.0042 | 0.0056 | 0.0072 | 76% |
| Dy–F | 2.209 | 1 | 0.0026 | 0.0028 | 0.0034 | 0.0043 | 0.0059 | 0.0075 | 72% |
| Dy–F | 2.221 | 1 | 0.0027 | 0.0029 | 0.0036 | 0.0046 | 0.0063 | 0.0082 | 74% |
| Dy–F | 2.223 | 1 | 0.0028 | 0.0031 | 0.0040 | 0.0051 | 0.0071 | 0.0092 | 75% |
| Dy–F | 2.231 | 1 | 0.0026 | 0.0028 | 0.0035 | 0.0044 | 0.0060 | 0.0078 | 72% |
| Dy–F | 2.238 | 1 | 0.0026 | 0.0028 | 0.0036 | 0.0045 | 0.0062 | 0.0080 | 67% |
| Dy–F | 2.241 | 1 | 0.0027 | 0.0029 | 0.0037 | 0.0047 | 0.0065 | 0.0084 | 71% |
| Dy–F | 2.273 | 1 | 0.0026 | 0.0030 | 0.0040 | 0.0052 | 0.0073 | 0.0094 | 71% |
| Dy–F | 2.282 | 1 | 0.0031 | 0.0036 | 0.0049 | 0.0065 | 0.0091 | 0.0118 | 68% |
| Dy–F | 2.284 | 1 | 0.0031 | 0.0035 | 0.0047 | 0.0062 | 0.0086 | 0.0112 | 70% |
| Dy–F | 2.295 | 1 | 0.0033 | 0.0038 | 0.0053 | 0.0071 | 0.0101 | 0.0132 | 68% |
| Dy–F | 2.295 | 1 | 0.0030 | 0.0036 | 0.0050 | 0.0066 | 0.0094 | 0.0122 | 74% |
| Dy–F | 2.325 | 1 | 0.0032 | 0.0039 | 0.0055 | 0.0075 | 0.0106 | 0.0138 | 60% |
| Dy–F | 2.367 | 1 | 0.0035 | 0.0040 | 0.0056 | 0.0076 | 0.0107 | 0.0140 | 62% |
| Dy–F | 2.378 | 1 | 0.0037 | 0.0045 | 0.0065 | 0.0089 | 0.0128 | 0.0167 | 57% |
| Dy–F | 2.394 | 1 | 0.0039 | 0.0052 | 0.0080 | 0.0111 | 0.0160 | 0.0211 | 45% |
| Dy–F | 2.417 | 1 | 0.0040 | 0.0053 | 0.0082 | 0.0114 | 0.0165 | 0.0217 | 49% |
| Dy–F | 2.448 | 1 | 0.0042 | 0.0056 | 0.0088 | 0.0124 | 0.0179 | 0.0236 | 41% |
| Dy–F | 2.481 | 1 | 0.0049 | 0.0090 | 0.0157 | 0.0228 | 0.0336 | 0.0445 | 14% |
| Dy–F | 2.572 | 1 | 0.0056 | 0.0108 | 0.0190 | 0.0277 | 0.0409 | 0.0542 | 4% |
| Pb–F | 2.009 | 1 | 0.0019 | 0.0019 | 0.0020 | 0.0023 | 0.0029 | 0.0035 | 89% |
| Pb–F | 2.017 | 1 | 0.0019 | 0.0019 | 0.0021 | 0.0024 | 0.0031 | 0.0038 | 86% |
| Pb–F | 2.038 | 1 | 0.0020 | 0.0021 | 0.0023 | 0.0026 | 0.0034 | 0.0042 | 86% |
| Pb–F | 2.046 | 1 | 0.0020 | 0.0020 | 0.0023 | 0.0027 | 0.0034 | 0.0043 | 88% |
| Pb–F | 2.048 | 1 | 0.0020 | 0.0021 | 0.0023 | 0.0027 | 0.0035 | 0.0044 | 83% |
| Pb–F | 2.049 | 1 | 0.0021 | 0.0021 | 0.0024 | 0.0028 | 0.0037 | 0.0046 | 85% |
| Pb–F | 2.058 | 1 | 0.0020 | 0.0021 | 0.0023 | 0.0027 | 0.0035 | 0.0044 | 82% |
| Pb–F | 2.068 | 1 | 0.0021 | 0.0022 | 0.0024 | 0.0029 | 0.0038 | 0.0047 | 81% |
| Pb–F | 2.089 | 1 | 0.0024 | 0.0024 | 0.0028 | 0.0034 | 0.0045 | 0.0057 | 88% |
| Pb–F | 2.103 | 1 | 0.0023 | 0.0024 | 0.0028 | 0.0034 | 0.0045 | 0.0057 | 82% |
| Pb–F | 2.121 | 1 | 0.0026 | 0.0029 | 0.0036 | 0.0046 | 0.0062 | 0.0080 | 73% |
| Pb–F | 2.141 | 1 | 0.0026 | 0.0030 | 0.0039 | 0.0050 | 0.0070 | 0.0090 | 82% |
| Pb–F | 2.253 | 1 | 0.0034 | 0.0039 | 0.0053 | 0.0071 | 0.0100 | 0.0130 | 66% |

Where a shell is narrow, a measurement sees its thermal σ² and the static variance of its lengths added together. By kind, and split at any gap of over 0.2 Å, these are:

| Pair | Contacts in the primitive cell | Mean length (Å) | Static variance (Å²) | Thermal σ² at 20 K (Å²) | At 300 K | Range of lengths (Å) | Range of σ² at 300 K |
| --- | --- | --- | --- | --- | --- | --- | --- |
| V–F | 18 | 1.787 | 0.0077 | 0.0021 | 0.0026 | 1.693 to 1.936 | 0.0016 to 0.0046 |
| Dy–F | 24 | 2.290 | 0.0126 | 0.0032 | 0.0078 | 2.112 to 2.572 | 0.0031 to 0.0277 |
| Pb–F | 13 | 2.080 | 0.0039 | 0.0023 | 0.0034 | 2.009 to 2.253 | 0.0023 to 0.0071 |

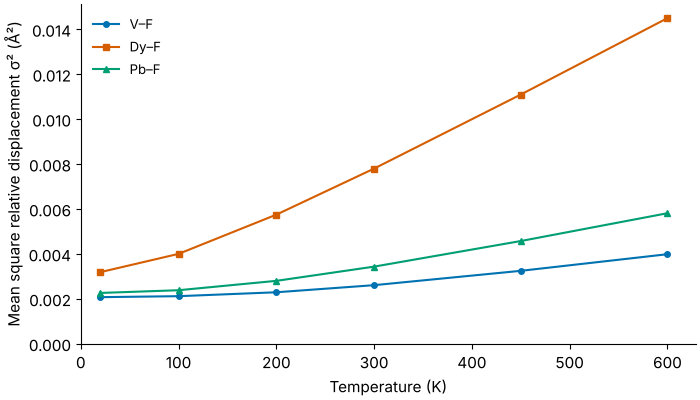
The mean σ² of each kind of near contact in F1. A stiff bond has a small value that rises slowly.

#### Pair distribution

Every pair within 13.5 Å adds a Gaussian of variance σ² at its distance. With ρᵢⱼ(r) the pairs of two elements per Å and per atom, each counted from both of its atoms, ρ the atoms per Å³ and w an element's weight, G(r) = Σ wᵢ·wⱼ·ρᵢⱼ(r)/(⟨w⟩²·r) − 4πr·ρ. Here ρ = 1/13.415. For X-rays w is taken as the atomic number, and for neutrons it is the natural element's scattering length in pymatgen's table. That length is negative for V, whose pairs with the other elements give negative peaks. At 300 K, in 1/Å²:

| r (Å) | X-rays | neutrons |
| --- | --- | --- |
| 1.20 | −1.12 | −1.12 |
| 1.30 | −1.22 | −1.22 |
| 1.40 | −1.31 | −1.31 |
| 1.50 | −1.41 | −1.41 |
| 1.60 | −1.43 | −1.51 |
| 1.70 | 0.02 | −1.73 |
| 1.80 | −0.90 | −1.75 |
| 1.90 | −1.01 | −1.76 |
| 2.00 | 1.26 | −0.06 |
| 2.10 | 2.50 | 1.68 |
| 2.20 | 1.84 | 2.62 |
| 2.30 | 0.86 | 1.92 |
| 2.40 | −0.26 | 1.38 |
| 2.50 | −0.57 | 2.10 |
| 2.60 | −0.91 | 1.93 |
| 2.70 | −1.31 | 1.11 |
| 2.80 | −1.63 | 0.38 |
| 2.90 | −1.93 | −0.32 |
| 3.00 | −2.16 | −0.90 |
| 3.10 | −2.31 | −1.34 |
| 3.20 | −2.35 | −1.68 |
| 3.30 | −2.30 | −1.90 |
| 3.40 | −2.23 | −1.89 |
| 3.50 | −2.00 | −1.59 |
| 3.60 | −1.31 | −1.19 |
| 3.70 | −0.48 | −1.00 |
| 3.80 | 0.09 | −0.63 |
| 3.90 | 1.49 | −0.03 |
| 4.00 | 4.73 | 0.92 |
| 4.10 | 8.27 | 2.27 |
| 4.20 | 8.37 | 2.94 |
| 4.30 | 3.46 | 1.56 |
| 4.40 | 0.51 | 0.44 |
| 4.50 | −0.34 | 0.28 |
| 4.60 | −0.36 | 0.65 |
| 4.70 | −0.44 | 0.85 |
| 4.80 | −0.98 | 0.46 |
| 4.90 | −1.38 | −0.09 |
| 5.00 | −1.38 | −0.32 |
| 5.10 | −1.36 | −0.30 |
| 5.20 | −0.65 | −0.01 |
| 5.30 | 1.09 | 0.54 |
| 5.40 | 1.90 | 0.71 |
| 5.50 | 1.21 | 0.32 |
| 5.60 | 0.74 | −0.03 |
| 5.70 | 0.90 | −0.12 |
| 5.80 | 1.03 | −0.15 |
| 5.90 | 0.46 | −0.22 |
| 6.00 | −0.37 | −0.20 |
| 6.10 | −1.10 | −0.36 |
| 6.20 | −1.58 | −0.64 |
| 6.30 | −1.55 | −0.68 |
| 6.40 | −1.09 | −0.52 |
| 6.50 | −0.97 | −0.47 |
| 6.60 | −1.40 | −0.49 |
| 6.70 | −1.74 | −0.36 |
| 6.80 | −1.79 | −0.27 |
| 6.90 | −1.45 | −0.23 |
| 7.00 | −0.36 | 0.02 |
| 7.10 | 0.66 | 0.37 |
| 7.20 | 0.28 | 0.39 |
| 7.30 | −0.21 | 0.27 |
| 7.40 | 0.04 | 0.22 |
| 7.50 | 0.26 | 0.20 |
| 7.60 | 0.60 | 0.27 |
| 7.70 | 1.25 | 0.34 |
| 7.80 | 1.40 | 0.27 |
| 7.90 | 1.02 | 0.17 |
| 8.00 | 1.22 | 0.26 |

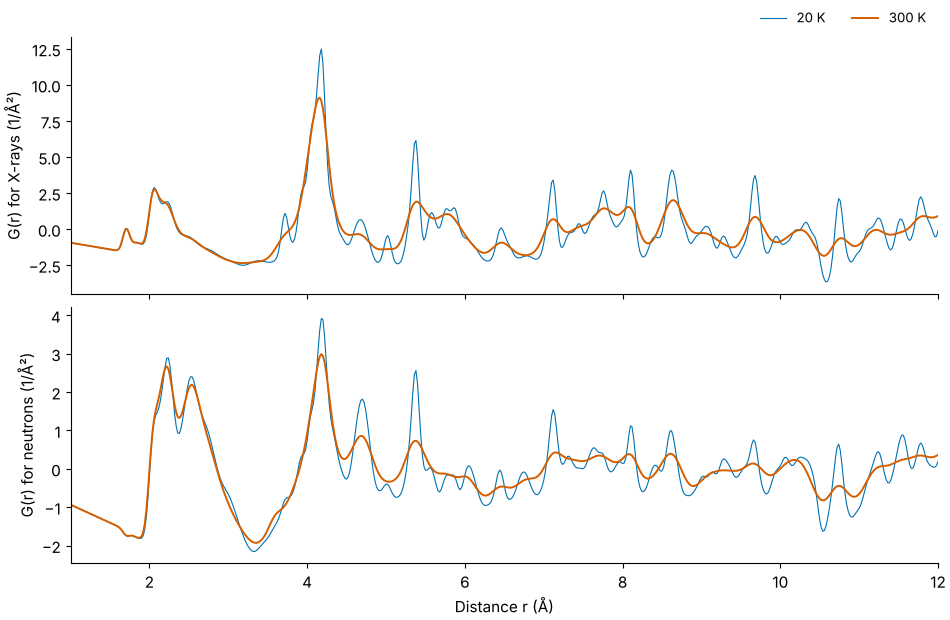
The reduced pair distribution function of F1 at 20 and 300 K, weighted for X-rays and for neutrons. The peaks' widths come from harmonic vibration alone, with no instrument's blur.

#### Kinetic energies and isotopes

An atom's kinetic energy K is half of its share of every mode's energy, and its mean force constant is its mass times its mean square angular frequency. K exceeds the classical 3kT/2 by an amount that, when hot, goes as the force constant over the mass, so among one element's sites the stiffest draws the heavy isotopes most. Modes too soft to count elsewhere are given their classical energy here. For a nominal isotope one unit heavier than the element's mean mass m, whether or not it has one, ln β = (K/kT − 3/2)/(m + 1), to first order in the mass. For the first site below at 300 K that is (50.281/25.852 − 1.5)/(19.00 + 1) = 22.25×10⁻³. Between two phases at equilibrium the difference of their 1000 ln β is the vibrational part of the fractionation, per thousand. In the heaviest elements the nucleus's size matters more.

| Element | Atoms | Nearest neighbour (Å) | K at 20 K (meV) | K at 300 K | K at 600 K | Force constant (N/m) | 1000 ln β at 300 K | At 600 K |
| --- | --- | --- | --- | --- | --- | --- | --- | --- |
| F | 1 | 1.693 | 30.660 | 50.281 | 84.003 | 203 | 22.25 | 6.23 |
| F | 1 | 2.103 | 27.783 | 46.408 | 81.573 | 123 | 14.76 | 3.89 |
| F | 1 | 2.048 | 28.229 | 46.752 | 81.769 | 129 | 15.42 | 4.07 |
| F | 1 | 1.706 | 30.451 | 49.950 | 83.778 | 196 | 21.61 | 6.02 |
| F | 1 | 1.853 | 27.991 | 46.879 | 81.841 | 132 | 15.67 | 4.14 |
| F | 1 | 2.038 | 27.002 | 46.267 | 81.510 | 122 | 14.49 | 3.82 |
| F | 1 | 2.121 | 26.137 | 45.485 | 81.051 | 107 | 12.97 | 3.38 |
| F | 1 | 1.706 | 32.030 | 50.303 | 83.946 | 201 | 22.29 | 6.18 |
| F | 1 | 1.784 | 29.201 | 47.678 | 82.311 | 147 | 17.21 | 4.60 |
| F | 1 | 2.166 | 25.766 | 45.298 | 80.958 | 104 | 12.61 | 3.29 |
| F | 1 | 1.697 | 31.016 | 50.286 | 83.995 | 203 | 22.26 | 6.23 |
| F | 1 | 2.112 | 28.125 | 46.645 | 81.700 | 127 | 15.22 | 4.01 |
| F | 1 | 2.017 | 27.418 | 46.622 | 81.715 | 128 | 15.17 | 4.02 |
| F | 1 | 1.710 | 30.917 | 50.006 | 83.790 | 196 | 21.72 | 6.03 |
| F | 1 | 2.058 | 27.382 | 46.761 | 81.793 | 130 | 15.44 | 4.10 |
| F | 1 | 1.694 | 32.532 | 50.843 | 84.301 | 213 | 23.34 | 6.52 |
| F | 1 | 1.729 | 31.677 | 50.015 | 83.749 | 194 | 21.74 | 5.99 |
| F | 1 | 1.936 | 27.791 | 46.438 | 81.575 | 123 | 14.82 | 3.89 |
| F | 1 | 1.932 | 28.050 | 46.746 | 81.757 | 129 | 15.41 | 4.06 |
| F | 1 | 1.924 | 27.062 | 45.979 | 81.319 | 115 | 13.93 | 3.64 |
| F | 1 | 2.068 | 29.139 | 47.068 | 81.927 | 134 | 16.04 | 4.23 |
| F | 1 | 1.732 | 29.866 | 49.442 | 83.449 | 185 | 20.63 | 5.70 |
| F | 1 | 1.876 | 28.168 | 46.606 | 81.668 | 126 | 15.14 | 3.98 |
| F | 1 | 2.009 | 30.030 | 47.710 | 82.297 | 146 | 17.28 | 4.59 |
| F | 1 | 1.706 | 30.680 | 49.942 | 83.764 | 195 | 21.59 | 6.00 |
| F | 1 | 2.135 | 26.378 | 45.942 | 81.329 | 116 | 13.86 | 3.65 |
| F | 1 | 1.825 | 30.148 | 48.255 | 82.628 | 157 | 18.33 | 4.90 |
| F | 1 | 1.808 | 28.396 | 47.311 | 82.099 | 140 | 16.51 | 4.39 |
| F | 1 | 2.049 | 27.654 | 46.449 | 81.593 | 124 | 14.84 | 3.90 |
| F | 1 | 2.089 | 29.519 | 46.899 | 81.798 | 130 | 15.71 | 4.10 |
| F | 1 | 1.862 | 28.211 | 46.828 | 81.806 | 131 | 15.57 | 4.11 |
| F | 1 | 2.046 | 28.711 | 47.183 | 82.018 | 137 | 16.26 | 4.32 |
| V | 1 | 1.693 | 37.558 | 53.860 | 86.008 | 715 | 11.23 | 3.15 |
| V | 1 | 1.706 | 37.243 | 53.941 | 86.072 | 721 | 11.29 | 3.17 |
| V | 1 | 1.694 | 37.977 | 53.762 | 85.892 | 703 | 11.16 | 3.10 |
| Dy | 1 | 2.174 | 14.049 | 40.923 | 78.651 | 284 | 0.51 | 0.13 |
| Dy | 1 | 2.112 | 13.063 | 40.776 | 78.581 | 267 | 0.47 | 0.12 |
| Dy | 1 | 2.166 | 12.253 | 40.544 | 78.460 | 235 | 0.42 | 0.11 |
| Pb | 1 | 2.009 | 13.390 | 41.582 | 79.032 | 494 | 0.52 | 0.14 |
| Pb | 1 | 2.048 | 14.617 | 41.563 | 79.005 | 483 | 0.52 | 0.13 |

### Limits

As a test, six supercells were drawn from the harmonic phonons' own distribution of displacements, with zero-point motion. This is the rms force that the harmonic constants miss in them, as a share of the whole, at the first of 100, 300 and 600 K where it passes 40%. A large share need not shift an element's mean frequency much.

| T (K) | All atoms of F1 | F | V | Dy | Pb |
| --- | --- | --- | --- | --- | --- |
| 600 | 47% | 49% | 39% | 39% | 55% |

The motion is harmonic, so the peaks are symmetric. These values have no error bar of their own. In F1 47% of the rms force at 600 K isn't harmonic, so its values at that temperature and above are rough. No separate long-range electric term is added to the phonons, so the splitting of longitudinal from transverse optical modes is missing at Γ and rough near it. Neutrons are strongly absorbed by natural Dy, and that absorption is left out.

## Optical properties of Dy3V3Pb2F32 in polymorph F1

Values are for ordering F1-1 (P1) alone. It stands for 100% of this polymorph's weight at 300 K, which includes any orderings that have no DFT of their own.

#### Set-up

The cell has 40 atoms, and these vectors in Å, which fix the axes x, y and z and all fractional coordinates: a₁ = (5.3715, -0.0006, 0.0002); a₂ = (-1.3752, 7.0151, 0.0000); a₃ = (-1.0736, -0.2855, 14.0000). The 4f electrons of Dy are kept in the core, so their levels, moments and transitions are left out. The ground state is that of r²SCAN+rVV10 in VASP, at 600 eV on a 5×4×2 mesh, with 322 valence electrons.

```
       N       E                     dE             d eps       ncg     rms          rms(c)
DAV:   1    -0.471632382185E+03   -0.47163E+03   -0.64661E+00 14280   0.230E+01    0.549E+00
DAV:   2    -0.471640485478E+03   -0.81033E-02   -0.14281E+00 16200   0.180E+01    0.458E+00
DAV:   3    -0.471407249776E+03    0.23324E+00   -0.33070E-01 16150   0.111E+01    0.183E+00
DAV:   4    -0.471390889335E+03    0.16360E-01   -0.77386E-02 17270   0.261E+00    0.810E-01
DAV:   5    -0.471391730975E+03   -0.84164E-03   -0.13108E-02 16440   0.104E+00    0.332E-01
DAV:   6    -0.471391668834E+03    0.62141E-04   -0.27048E-03 16420   0.783E-01    0.184E-01
DAV:   7    -0.471391246245E+03    0.42259E-03   -0.80477E-04 16320   0.439E-01    0.596E-02
DAV:   8    -0.471391219010E+03    0.27235E-04   -0.10573E-04 12150   0.114E-01    0.341E-02
DAV:   9    -0.471391181909E+03    0.37101E-04   -0.17270E-05  7510   0.800E-02    0.888E-03
DAV:  10    -0.471391171448E+03    0.10460E-04   -0.50271E-05  8520   0.474E-02
   1 F= -.47139117E+03 E0= -.47139117E+03  d E =-.203372E-16
```

Its density was then held while many empty bands were found on other meshes. ε₂ is the sum of the squared dipoles of all the vertical transitions at each energy, integrated by tetrahedra, and ε₁ follows from it by the Kramers–Kronig relation. This treats electrons and holes as independent, so it has no excitons, no local fields and no transitions that need a phonon. These are the optical run's main settings.

```
ENCUT = 600
NBANDS = 318
ISMEAR = -5
SIGMA = 0.03
METAGGA = R2SCAN
LUSE_VDW = True
BPARAM = 11.95
CPARAM = 0.0093
ICHARG = 11
LOPTICS = True
OMEGAMAX = 120
NEDOS = 12001
CSHIFT = 1e-06
```

#### Convergence

On the 3×2×2 mesh VASP's real part begins with the static tensor:

```
  frequency dependent      REAL DIELECTRIC FUNCTION (independent particle, no local field effects) density-density
     E(ev)        X           Y           Z          XY          YZ          ZX
    0.000000    2.968690    3.041623    2.980652    0.030619   -0.028589   -0.021414
```

On the 4×3×2 mesh VASP's real part begins with the static tensor:

```
  frequency dependent      REAL DIELECTRIC FUNCTION (independent particle, no local field effects) density-density
     E(ev)        X           Y           Z          XY          YZ          ZX
    0.000000    2.944994    3.009990    2.956488    0.026134   -0.023932   -0.020958
```

| Mesh | Distinct points | Bands | Complete to (eV) | Least direct gap (eV) | ε₁(0) along x | Along y | Along z | Mean |
| --- | --- | --- | --- | --- | --- | --- | --- | --- |
| 3×2×2 | 8 | 324 | 29.52 | 2.870 | 2.969 | 3.042 | 2.981 | 2.997 |
| 4×3×2 | 14 | 320 | 28.63 | 2.870 | 2.945 | 3.010 | 2.957 | 2.970 |

A run is complete up to its top band's lowest level, measured from the valence top. VASP rounds the number of bands up to suit its processors, so two meshes can have unlike numbers. The finer mesh is the one used from here on. As a check, the static limit was also summed directly from the dipoles at the mesh's points, as ε = 1 + (8π e²/V) Σ w r²/ΔE, where r² is the squared dipole as a mean over x, y and z, with e² = 14.400 eV Å, V = 527.53 Å³ and w each point's weight with its spins. That gives 2.963, against 2.970 from VASP. Up to 26 eV, where both runs are complete, this sum is 2.822 on the coarser mesh and 2.820 on the finer. The table shows how this sum and the oscillator strengths build up with the transitions' energy.

| Up to (eV) | ε₁(0) so far | Electrons' worth of strength |
| --- | --- | --- |
| 3 | 1.000 | 0.00 |
| 4 | 1.136 | 0.70 |
| 5 | 1.588 | 4.25 |
| 6 | 1.717 | 5.71 |
| 7 | 1.829 | 7.58 |
| 8 | 2.014 | 11.57 |
| 9 | 2.146 | 15.27 |
| 10 | 2.195 | 16.91 |
| 12 | 2.348 | 24.19 |
| 14 | 2.484 | 32.82 |
| 16 | 2.551 | 38.52 |
| 18 | 2.607 | 44.70 |
| 20 | 2.662 | 52.41 |
| 22 | 2.719 | 61.90 |
| 24 | 2.770 | 72.23 |
| 26 | 2.820 | 84.25 |
| 28 | 2.859 | 94.94 |
| 30 | 2.903 | 109.32 |
| all | 2.963 | 141.86 |

A complete set of bands would give about the cell's 322 electrons, so 180 are missing, all in transitions above 28.63 eV. One electron's strength at the energy ΔE adds (4π e² ħ²/mV)/ΔE² = 2.61 eV²/ΔE² to the static permittivity. So the permittivity here is too low, by at most 180 × 2.61/28.63² = 0.57, and by less as far as those transitions lie higher.

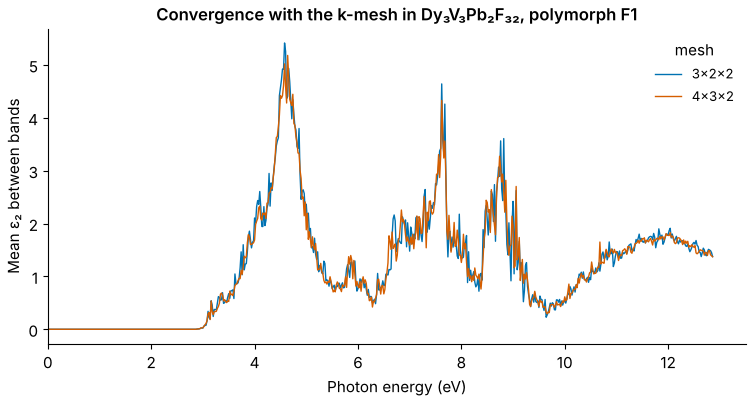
The mean ε₂ of transitions between bands on each k-mesh, as calculated, with no shift and no further smoothing.

#### The gap

The band edges were sought on the finer mesh and in a further run at the held density, at Γ and at the band edges' own points. These are VASP's levels in eV round the gap, where the edges and the least direct gap lie.

```
 k-point     1 :       0.0000    0.0000    0.0000
  band No.  band energies     occupation
    160      -1.9977      2.00000
    161      -1.9429      2.00000
    162       0.9268      0.00000
    163       1.0692      0.00000
 k-point     2 :       0.0000    0.5000    0.0000
  band No.  band energies     occupation
    160      -2.0414      2.00000
    161      -1.9699      2.00000
    162       0.9178      0.00000
    163       1.0491      0.00000
```

So r²SCAN+rVV10 has the valence top at Γ and the conduction bottom at (0, 0.5, 0), and its gap is 0.9178 − (-1.9429) = 2.861 eV. The least direct gap is 2.870 eV, at Γ.

A semilocal functional tends to make gaps too narrow, so the levels were calculated again in the hybrid HSE06. A gap needs fewer k-points than a spectrum does. It was run at 500 eV on a 3×3×1 mesh, with the band edges' own points added at no weight where the mesh lacks them. r²SCAN was run first with the same settings and no rVV10, to give the starting orbitals and a gap to compare with.

```
 k-point     1 :       0.0000    0.0000    0.0000
  band No.  band energies     occupation
    160      -1.9882      2.00000
    161      -1.9339      2.00000
    162       0.9302      0.00000
    163       1.0725      0.00000
 k-point     6 :       0.0000    0.5000    0.0000
  band No.  band energies     occupation
    160      -2.0321      2.00000
    161      -1.9600      2.00000
    162       0.9210      0.00000
    163       1.0528      0.00000
```

Its gap is 0.9210 − (-1.9339) = 2.855 eV, and its least direct gap among these few points 2.864 eV. The hybrid then took these settings and cycles.

```
ENCUT = 500
NBANDS = 180
GGA = PE
LHFCALC = True
HFSCREEN = 0.20787
PRECFOCK = Fast
```

```
       N       E                     dE             d eps       ncg     rms          rms(c)
DAV:   1    -0.287199099771E+03   -0.28720E+03   -0.72949E+00  3860   0.365E+01    0.466E+00
DAV:   2    -0.286889318555E+03    0.30978E+00   -0.10162E+00  4090   0.104E+01    0.251E+00
DAV:   3    -0.286912997216E+03   -0.23679E-01   -0.19241E-01  4030   0.549E+00    0.246E+00
DAV:   4    -0.286884100595E+03    0.28897E-01   -0.47270E-02  3810   0.285E+00    0.170E+00
DAV:   5    -0.286879561318E+03    0.45393E-02   -0.32224E-02  3960   0.178E+00    0.111E+00
DAV:   6    -0.286877338591E+03    0.22227E-02   -0.43681E-03  2050   0.868E-01    0.809E-01
DAV:   7    -0.286876129427E+03    0.12092E-02   -0.18578E-03  1460   0.565E-01    0.615E-01
DAV:   8    -0.286875764761E+03    0.36467E-03   -0.16491E-03  1490   0.416E-01
   1 F= -.28687576E+03 E0= -.28687576E+03  d E =-.104689-119
```

These are its levels at every point that was run.

```
 k-point     1 :       0.0000    0.0000    0.0000
  band No.  band energies     occupation
    160      -3.0658      2.00000
    161      -3.0114      2.00000
    162       1.3176      0.00000
    163       1.4447      0.00000
 k-point     2 :       0.3333    0.0000    0.0000
  band No.  band energies     occupation
    160      -3.1034      2.00000
    161      -3.0616      2.00000
    162       1.3656      0.00000
    163       1.4505      0.00000
 k-point     3 :       0.0000    0.3333    0.0000
  band No.  band energies     occupation
    160      -3.1121      2.00000
    161      -3.0255      2.00000
    162       1.3077      0.00000
    163       1.4289      0.00000
 k-point     4 :       0.3333    0.3333    0.0000
  band No.  band energies     occupation
    160      -3.1222      2.00000
    161      -3.0722      2.00000
    162       1.3647      0.00000
    163       1.4401      0.00000
 k-point     5 :      -0.3333    0.3333    0.0000
  band No.  band energies     occupation
    160      -3.1223      2.00000
    161      -3.0599      2.00000
    162       1.3845      0.00000
    163       1.4420      0.00000
 k-point     6 :       0.0000    0.5000    0.0000
  band No.  band energies     occupation
    160      -3.1168      2.00000
    161      -3.0267      2.00000
    162       1.3044      0.00000
    163       1.4245      0.00000
```

The valence top lies at Γ and the conduction bottom at (0, 0.5, 0), so the gap is 1.3044 − (-3.0114) = 4.316 eV. Among these points the least direct gap is 4.329 eV, at Γ. At the same settings the hybrid thus changes the gap by +1.461 eV. Those settings, with no rVV10, a lower cutoff and fewer points, take the gap from r²SCAN+rVV10's 2.861 to 2.855 eV, which no error bar here covers. Against the gap of the spectrum's own bands, HSE06's lies 4.3158 − 2.8607 = 1.4551 eV higher. Moving all their empty levels up by that puts their least direct gap at 2.870 + 1.455 = 4.32 eV.

For an error bar both were run again on a 2×2×1 mesh. First r²SCAN, then HSE06:

```
 k-point     1 :       0.0000    0.0000    0.0000
  band No.  band energies     occupation
    160      -1.9877      2.00000
    161      -1.9332      2.00000
    162       0.9297      0.00000
    163       1.0718      0.00000
 k-point     3 :       0.0000    0.5000    0.0000
  band No.  band energies     occupation
    160      -2.0318      2.00000
    161      -1.9596      2.00000
    162       0.9204      0.00000
    163       1.0522      0.00000
```

```
 k-point     1 :       0.0000    0.0000    0.0000
  band No.  band energies     occupation
    160      -3.0668      2.00000
    161      -3.0124      2.00000
    162       1.3193      0.00000
    163       1.4449      0.00000
 k-point     3 :       0.0000    0.5000    0.0000
  band No.  band energies     occupation
    160      -3.1182      2.00000
    161      -3.0283      2.00000
    162       1.3060      0.00000
    163       1.4247      0.00000
```

Here the gaps are 0.9204 − (-1.9332) = 2.854 eV and 1.3060 − (-3.0124) = 4.318 eV, so the hybrid's change is +1.465 eV. HSE06's gaps on the two meshes differ by |4.3158 − 4.3184| = 0.0026 eV.

Spin–orbit coupling was left out, since no p, d or f shell of arsenic or a heavier element makes up 5% of either band edge.

#### Which transitions are allowed

A transition's oscillator strength along an axis is f = ΔE |r|² / (ħ²/2m), with r the dipole between its two states, read from VASP's file WAVEDER. It is added up over degenerate levels, for one spin. ħ²/2m is 3.810 eV Å². Here and below, physical constants are CODATA's. V1 is the highest filled band and C1 the lowest empty one. Here a transition counts as allowed if f reaches 0.05 along some axis, as forbidden if it stays under 0.001, and as weak in between. These are the lowest at the points of the further run, among those from at most the 11 highest filled bands to at most the 7 lowest empty ones, with r²SCAN+rVV10's own energies.

At Γ:

| ΔE (eV) | From | To | r² along x, y, z (Å²) | f along x | f along y | f along z | Kind |
| --- | --- | --- | --- | --- | --- | --- | --- |
| 2.870 | V1 (F p 98%) | C1 (V d 80% and F p 18%) | 0.0000, 0.0008, 0.0000 | 0.0000 | 0.0006 | 0.0000 | forbidden |
| 2.925 | V2 (F p 97%) | C1 (V d 80% and F p 18%) | 0.0001, 0.0014, 0.0001 | 0.0001 | 0.0011 | 0.0001 | weak |
| 2.994 | V3 (F p 98%) | C1 (V d 80% and F p 18%) | 0.0003, 0.0019, 0.0000 | 0.0002 | 0.0015 | 0.0000 | weak |
| 3.012 | V1 (F p 98%) | C2 (V d 78% and F p 21%) | 0.0004, 0.0003, 0.0001 | 0.0003 | 0.0002 | 0.0001 | forbidden |
| 3.031 | V4 (F p 98%) | C1 (V d 80% and F p 18%) | 0.0023, 0.0020, 0.0033 | 0.0019 | 0.0016 | 0.0027 | weak |
| 3.067 | V2 (F p 97%) | C2 (V d 78% and F p 21%) | 0.0026, 0.0026, 0.0002 | 0.0021 | 0.0021 | 0.0001 | weak |
| 3.068 | V1 (F p 98%) | C3 (V d 79% and F p 20%) | 0.0034, 0.0034, 0.0009 | 0.0027 | 0.0027 | 0.0007 | weak |
| 3.085 | V1 (F p 98%) | C4 (V d 79% and F p 19%) | 0.0013, 0.0010, 0.0000 | 0.0011 | 0.0008 | 0.0000 | weak |
| 3.103 | V1 (F p 98%) | C5 (V d 79% and F p 20%) | 0.0001, 0.0000, 0.0003 | 0.0001 | 0.0000 | 0.0002 | forbidden |
| 3.109 | V5 (F p 99%) | C1 (V d 80% and F p 18%) | 0.0013, 0.0002, 0.0009 | 0.0010 | 0.0002 | 0.0007 | weak |
| 3.123 | V2 (F p 97%) | C3 (V d 79% and F p 20%) | 0.0010, 0.0001, 0.0039 | 0.0008 | 0.0001 | 0.0032 | weak |
| 3.136 | V3 (F p 98%) | C2 (V d 78% and F p 21%) | 0.0024, 0.0015, 0.0000 | 0.0020 | 0.0012 | 0.0000 | weak |

At (0, 0.5, 0):

| ΔE (eV) | From | To | r² along x, y, z (Å²) | f along x | f along y | f along z | Kind |
| --- | --- | --- | --- | --- | --- | --- | --- |
| 2.888 | V1 (F p 97%) | C1 (V d 80% and F p 18%) | 0.0010, 0.0000, 0.0000 | 0.0008 | 0.0000 | 0.0000 | forbidden |
| 2.959 | V2 (F p 98%) | C1 (V d 80% and F p 18%) | 0.0027, 0.0003, 0.0006 | 0.0021 | 0.0003 | 0.0005 | weak |
| 3.019 | V1 (F p 97%) | C2 (V d 78% and F p 20%) | 0.0024, 0.0001, 0.0000 | 0.0019 | 0.0001 | 0.0000 | weak |
| 3.019 | V3 (F p 98%) | C1 (V d 80% and F p 18%) | 0.0005, 0.0017, 0.0003 | 0.0004 | 0.0014 | 0.0002 | weak |
| 3.034 | V4 (F p 98%) | C1 (V d 80% and F p 18%) | 0.0011, 0.0061, 0.0025 | 0.0008 | 0.0048 | 0.0020 | weak |
| 3.090 | V2 (F p 98%) | C2 (V d 78% and F p 20%) | 0.0037, 0.0007, 0.0063 | 0.0030 | 0.0005 | 0.0051 | weak |
| 3.099 | V1 (F p 97%) | C3 (V d 78% and F p 20%) | 0.0026, 0.0024, 0.0005 | 0.0021 | 0.0019 | 0.0004 | weak |
| 3.100 | V5 (F p 99%) | C1 (V d 80% and F p 18%) | 0.0002, 0.0002, 0.0000 | 0.0001 | 0.0001 | 0.0000 | forbidden |
| 3.113 | V1 (F p 97%) | C4 (V d 79% and F p 19%) | 0.0001, 0.0001, 0.0027 | 0.0001 | 0.0001 | 0.0022 | weak |
| 3.131 | V1 (F p 97%) | C5 (V d 78% and F p 21%) | 0.0012, 0.0007, 0.0017 | 0.0010 | 0.0006 | 0.0014 | weak |
| 3.150 | V3 (F p 98%) | C2 (V d 78% and F p 20%) | 0.0008, 0.0043, 0.0031 | 0.0006 | 0.0036 | 0.0026 | weak |
| 3.166 | V4 (F p 98%) | C2 (V d 78% and F p 20%) | 0.0091, 0.0058, 0.0033 | 0.0076 | 0.0048 | 0.0027 | weak |

The lowest transition, at Γ, goes from F p 98% to V d 80% and F p 18%. It is forbidden. None of the transitions listed is allowed.

#### The spectrum

These are rows of VASP's imaginary part, every 0.1 eV and then every 0.5, on the 4×3×2 mesh, from just under the gap, before any shift.

```
  frequency dependent IMAGINARY DIELECTRIC FUNCTION (independent particle, no local field effects) density-density
     E(ev)      X         Y         Z        XY        YZ        ZX
    2.600000    0.000000    0.000000    0.000000    0.000000    0.000000    0.000000
    2.700000    0.000000    0.000000    0.000000    0.000000    0.000000    0.000000
    2.800000    0.000000    0.000000    0.000000    0.000000    0.000000    0.000000
    2.900000    0.006604    0.005736    0.002623   -0.001462    0.000761    0.000351
    3.000000    0.022516    0.036596    0.016865    0.007336   -0.007543   -0.010037
    3.100000    0.323603    0.216578    0.263690   -0.012841   -0.150867    0.042834
    3.200000    0.304012    0.240565    0.364204   -0.119310   -0.100134    0.213175
    3.300000    0.188793    0.936593    0.161386   -0.046928   -0.041488    0.068401
    3.400000    0.412966    0.635226    0.564821   -0.106066   -0.127427    0.287434
    3.500000    0.369232    0.467446    0.703678   -0.146066   -0.095947    0.222036
    3.600000    0.575121    0.763795    0.844586   -0.124332   -0.038443    0.036047
    3.700000    0.783720    1.236807    0.979881   -0.067359   -0.030189    0.152016
    3.800000    1.087692    1.710292    1.461341    0.220446    0.323032    0.118407
    3.900000    1.590466    1.883223    1.955271    0.051604   -0.039923    0.318843
    4.000000    1.204676    1.909532    1.783749    0.021285   -0.296958    0.158566
    4.100000    2.167782    2.338851    2.846070   -0.191818    0.070476   -0.328106
    4.200000    2.031061    2.359388    2.623791   -0.085555    0.034315   -0.189902
    4.300000    2.586781    2.702849    2.623248    0.264037   -0.082073    0.049828
    4.400000    3.431361    3.525332    3.263665    0.334513   -0.328814   -0.617016
    4.500000    4.695467    5.012038    4.169547    0.361952   -0.792379    0.186525
    4.600000    4.490725    5.805731    3.984936    0.878150   -0.638363   -0.584689
    4.700000    5.158913    4.228361    4.092128    0.227195   -0.360477   -0.089200
    4.800000    3.874042    3.905998    3.037807   -0.557866    0.374981   -0.605858
    4.900000    3.285569    2.489619    2.942197   -0.457824    0.207615   -0.641150
    5.000000    1.983946    1.484551    1.542200    0.026239   -0.081946   -0.254640
    5.100000    1.481539    1.398022    1.440418   -0.316830    0.003951    0.067873
    5.200000    1.291646    1.803402    1.177513   -0.134332   -0.052936    0.033728
    5.300000    0.955401    1.071383    0.989918   -0.039932    0.150363   -0.000764
    5.400000    0.844959    0.890593    0.733725    0.000858    0.044372    0.059836
    5.500000    0.871802    0.839184    0.711630    0.100883    0.030604    0.034015
    5.600000    0.972862    0.886451    0.700610    0.133185    0.051462   -0.182200
    5.700000    0.972561    0.713627    0.879091   -0.050606    0.246499   -0.209134
    5.800000    0.997753    0.826829    1.519553   -0.114075    0.060613    0.040128
    5.900000    1.066275    0.692164    0.877697   -0.030567   -0.061780   -0.089518
    6.000000    0.768254    0.970467    0.778246    0.077036   -0.210889   -0.208462
    6.100000    0.646100    1.402994    1.061973    0.104709   -0.216360   -0.142156
    6.200000    0.531592    1.007662    0.563429    0.047771   -0.073028   -0.138129
    6.300000    0.544233    0.631331    0.493154   -0.013035    0.023410   -0.146079
    6.400000    0.943345    1.414686    0.574267    0.256143    0.041686   -0.211190
    6.500000    0.690556    0.713903    0.458781    0.140362   -0.018896   -0.145889
    6.600000    1.607308    3.350859    0.716673    0.676423    0.007945   -0.056126
    6.700000    1.390604    1.759216    1.305777   -0.056163    0.236861   -0.063699
    6.800000    1.863613    1.460005    1.785656   -0.196235    0.368905   -0.235331
    6.900000    1.941948    1.803269    2.136481   -0.161726    0.337213   -0.141121
    7.000000    1.535999    1.391962    1.709989    0.149768   -0.116742    0.083477
    7.100000    1.750898    1.195260    2.197310   -0.209384   -0.162490   -0.172665
    7.200000    1.732676    1.170533    2.905759    0.252484   -0.575409   -0.868981
    7.300000    2.318267    1.749509    2.834643   -0.655262    0.265000   -1.102414
    7.400000    2.643728    2.238167    2.660254   -0.620845    0.734406   -0.375817
    7.500000    2.746937    2.721542    2.169548    0.374252    0.106111    0.451725
    7.600000    2.224352    4.368759    2.612939    0.729475   -1.134096   -0.106997
    7.700000    2.291055    3.035430    2.483551    0.525832   -0.635087    0.356785
    7.800000    1.451790    1.493669    1.388629   -0.098396   -0.136888   -0.156418
    7.900000    1.599962    1.458952    1.369259    0.250907   -0.082660   -0.069652
    8.000000    1.173198    1.196401    1.266746    0.003110    0.004034   -0.069997
    8.100000    1.035562    1.202291    1.339810   -0.083300   -0.096032   -0.128010
    8.200000    1.131165    0.543109    0.928133   -0.090544    0.106801   -0.090494
    8.300000    1.439129    0.716793    0.861088   -0.133352   -0.049372    0.117560
    8.400000    1.144320    0.642692    1.592303   -0.276826   -0.109406    0.257157
    8.500000    3.952968    1.275980    1.941596   -0.698355    0.042221    1.094758
    8.600000    2.008438    1.064978    3.498529   -0.238633    0.428610   -0.790287
    8.700000    3.760218    3.478840    1.804555    1.832380    0.072140   -0.351493
    8.800000    2.343613    3.885657    2.324649    0.573180    0.534204   -0.773825
    8.900000    0.924646    2.277684    1.650505    0.357624   -0.118954    0.198917
    9.000000    1.557957    2.001245    2.235639   -0.492936   -0.086615    0.380276
    9.100000    1.072983    1.082995    2.790727   -0.062277    0.166683    0.258714
    9.200000    0.888805    0.585435    0.974605    0.011184    0.249701    0.283315
    9.300000    1.395200    0.374383    0.475839   -0.064667   -0.011393    0.312101
    9.400000    0.580477    0.498189    0.578499   -0.001328    0.028713   -0.009456
    9.500000    0.439181    0.301092    0.421980   -0.035478   -0.037250    0.106389
    9.600000    0.514031    0.232907    0.519529   -0.063901   -0.031270    0.064537
    9.700000    0.371938    0.186634    0.272815    0.011756    0.042978   -0.024679
    9.800000    0.346871    0.323943    0.460238    0.001087   -0.045364    0.043110
    9.900000    0.429709    0.383373    0.642719   -0.047397    0.041506    0.034722
   10.000000    0.950153    0.598450    0.744357    0.042346   -0.066783    0.085104
   10.100000    0.486559    0.604037    0.538315   -0.001033    0.029218    0.043733
   10.200000    0.718854    0.633933    0.670977   -0.008368   -0.140523    0.055815
   10.300000    0.942848    1.085325    1.162389    0.124446   -0.205041   -0.020129
   10.400000    0.723439    0.877901    1.335326    0.048119   -0.153751    0.064535
   10.500000    0.848915    1.132928    1.125154    0.084258    0.094925   -0.074356
   10.600000    0.870799    0.939034    1.309757    0.030267   -0.047760   -0.092718
   10.700000    1.106303    1.203351    1.323283   -0.010325    0.051043   -0.024507
   10.800000    1.552652    1.372740    1.541484   -0.006047    0.063369   -0.048959
   10.900000    1.641404    1.541110    1.583145   -0.051405    0.028386   -0.071236
   11.000000    1.367814    1.460671    1.538384   -0.086071    0.020744   -0.119599
   11.100000    1.343011    1.381664    1.349460   -0.138594    0.004467   -0.018172
   11.200000    1.225977    1.611717    1.385917   -0.147438    0.084557   -0.035309
   11.300000    1.372466    1.470562    1.446326   -0.085499   -0.103884    0.077813
   11.400000    1.594487    1.586520    1.623990   -0.174068   -0.062545   -0.062196
   11.500000    1.556728    1.895012    1.718465   -0.128384   -0.162751   -0.030003
   11.600000    1.528302    1.666019    1.731102   -0.176104   -0.058141   -0.105881
   11.700000    1.447547    1.654235    1.578791   -0.067492    0.017735   -0.039879
   11.800000    1.504910    1.765566    1.804327    0.013660    0.106463   -0.047266
   11.900000    1.628399    1.605603    1.883148    0.005940    0.033601   -0.069773
   12.000000    1.640623    1.668001    2.140448    0.024311    0.000568   -0.044576
   12.100000    1.721998    1.576537    1.981041    0.173264    0.058572   -0.018504
   12.200000    1.574241    1.663706    1.848715    0.010552    0.014610   -0.166057
   12.300000    1.567658    1.845244    1.750927    0.142408   -0.076935   -0.203889
   12.400000    1.441652    1.552146    1.599449    0.106078   -0.000660   -0.114647
   12.500000    1.452148    1.683233    1.535219    0.105567    0.066906   -0.060631
   12.600000    1.387979    1.413154    1.606564    0.145220    0.037286   -0.044585
   12.700000    1.479480    1.239679    1.423804    0.120534    0.039320    0.012951
   12.800000    1.517809    1.505757    1.463969    0.085301   -0.043106    0.008454
   13.000000    1.478061    1.473002    1.434796    0.100305   -0.023617    0.028218
   13.500000    1.221305    1.183123    1.227622   -0.028700   -0.107073    0.095929
   14.000000    0.947118    0.915521    0.928018   -0.006636   -0.034783    0.088337
   14.500000    0.886423    0.777645    0.810235    0.009397   -0.010708    0.025820
   15.000000    0.779844    0.800349    0.766779   -0.019588   -0.023358   -0.003848
   15.500000    0.736600    0.670720    0.690215   -0.029573   -0.042123    0.063240
   16.000000    0.762691    0.705758    0.826287   -0.021274   -0.000127    0.048385
   16.500000    0.799191    0.675628    0.771757   -0.008437   -0.005319    0.034783
   17.000000    0.807570    0.719382    0.789377   -0.013353   -0.017912    0.007636
   17.500000    0.778171    0.710005    0.757868    0.015280   -0.042630    0.030174
   18.000000    0.814662    0.808459    0.812720   -0.005471   -0.031353    0.006258
   18.500000    0.849139    0.868763    0.816927    0.010849    0.001632    0.003768
   19.000000    0.784781    0.806899    0.814255   -0.007205    0.019456    0.002012
   19.500000    0.847373    0.873753    0.827758    0.009600    0.061400    0.003783
   20.000000    0.863300    0.968098    0.901705    0.060372    0.072827   -0.007480
   20.500000    0.963742    0.911500    0.902340    0.031624    0.029281    0.030101
   21.000000    0.928116    0.960073    0.920514    0.008724    0.032330    0.011109
   21.500000    0.954345    0.969894    0.948020    0.023739    0.002682    0.005942
   22.000000    0.884779    0.881585    0.925037    0.018820   -0.010652    0.018233
   22.500000    0.965461    0.909772    0.958680   -0.015071   -0.022769    0.017340
   23.000000    1.030015    0.940289    0.945952   -0.013314   -0.049800    0.025960
   23.500000    0.938558    0.951340    0.852248   -0.020622    0.007330    0.032630
```

Every transition under 30 eV was moved up by the 1.455 eV that brings the gap to HSE06's, with its dipole kept, and ε₁ was found again. That takes the mean static permittivity from 2.97 to 2.66, with principal values from 2.62 to 2.70.

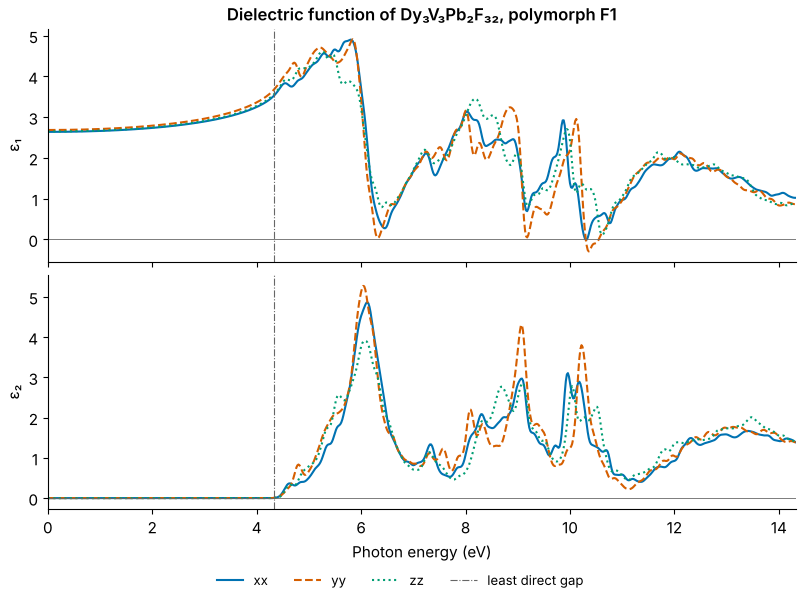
The real (top) and imaginary (bottom) diagonal parts of the dielectric tensor from independent transitions in r²SCAN+rVV10, moved up by 1.46 eV to HSE06's gap, smoothed by 0.05 eV.

The table gives the tensor that results, in the axes above, each value as a mean over 0.02 eV. The complex index is n + ik = √ε, the absorption coefficient is α = 4πk/λ, and the reflectance face on is |(√ε − 1)/(√ε + 1)|². In the table n, k and α are those of the mean of the tensor's diagonal, and R is the mean over its three principal polarisations.

| Energy (eV) | ε₁ xx | ε₁ yy | ε₁ zz | ε₁ xy | ε₁ xz | ε₁ yz | ε₂ xx | ε₂ yy | ε₂ zz | ε₂ xy | ε₂ xz | ε₂ yz | n | k | α (1/µm) | R (%) |
| --- | --- | --- | --- | --- | --- | --- | --- | --- | --- | --- | --- | --- | --- | --- | --- | --- |
| 0.0 | 2.64 | 2.69 | 2.65 | 0.02 | -0.02 | -0.02 | 0.00 | 0.00 | 0.00 | 0.00 | 0.00 | 0.00 | 1.630 | 0.000 | 0.00 | 5.7 |
| 0.5 | 2.64 | 2.69 | 2.65 | 0.02 | -0.02 | -0.02 | 0.00 | 0.00 | 0.00 | 0.00 | 0.00 | 0.00 | 1.632 | 0.000 | 0.00 | 5.8 |
| 1.0 | 2.66 | 2.71 | 2.67 | 0.02 | -0.02 | -0.02 | 0.00 | 0.00 | 0.00 | 0.00 | 0.00 | 0.00 | 1.637 | 0.000 | 0.00 | 5.8 |
| 1.5 | 2.69 | 2.74 | 2.70 | 0.02 | -0.02 | -0.02 | 0.00 | 0.00 | 0.00 | 0.00 | 0.00 | 0.00 | 1.647 | 0.000 | 0.00 | 6.0 |
| 2.0 | 2.74 | 2.79 | 2.75 | 0.02 | -0.02 | -0.02 | 0.00 | 0.00 | 0.00 | 0.00 | 0.00 | 0.00 | 1.661 | 0.000 | 0.00 | 6.2 |
| 2.5 | 2.80 | 2.86 | 2.81 | 0.02 | -0.02 | -0.02 | 0.00 | 0.00 | 0.00 | 0.00 | 0.00 | 0.00 | 1.681 | 0.000 | 0.00 | 6.4 |
| 3.0 | 2.89 | 2.96 | 2.91 | 0.02 | -0.02 | -0.03 | 0.00 | 0.00 | 0.00 | 0.00 | 0.00 | 0.00 | 1.709 | 0.000 | 0.00 | 6.9 |
| 3.4 | 3.00 | 3.08 | 3.01 | 0.03 | -0.01 | -0.03 | 0.00 | 0.00 | 0.00 | 0.00 | 0.00 | 0.00 | 1.741 | 0.000 | 0.00 | 7.3 |
| 3.5 | 3.03 | 3.11 | 3.05 | 0.03 | -0.01 | -0.03 | 0.00 | 0.00 | 0.00 | 0.00 | 0.00 | 0.00 | 1.750 | 0.000 | 0.00 | 7.4 |
| 3.6 | 3.06 | 3.15 | 3.08 | 0.03 | -0.01 | -0.03 | 0.00 | 0.00 | 0.00 | 0.00 | 0.00 | 0.00 | 1.761 | 0.000 | 0.00 | 7.6 |
| 3.7 | 3.10 | 3.20 | 3.12 | 0.03 | -0.01 | -0.03 | 0.00 | 0.00 | 0.00 | 0.00 | 0.00 | 0.00 | 1.772 | 0.000 | 0.00 | 7.8 |
| 3.8 | 3.15 | 3.24 | 3.17 | 0.03 | -0.01 | -0.04 | 0.00 | 0.00 | 0.00 | 0.00 | 0.00 | 0.00 | 1.785 | 0.000 | 0.00 | 7.9 |
| 3.9 | 3.19 | 3.30 | 3.22 | 0.02 | -0.01 | -0.04 | 0.00 | 0.00 | 0.00 | 0.00 | 0.00 | 0.00 | 1.799 | 0.000 | 0.00 | 8.2 |
| 4.0 | 3.25 | 3.36 | 3.27 | 0.02 | 0.00 | -0.04 | 0.00 | 0.00 | 0.00 | 0.00 | 0.00 | 0.00 | 1.815 | 0.000 | 0.00 | 8.4 |
| 4.1 | 3.31 | 3.43 | 3.34 | 0.02 | 0.00 | -0.05 | 0.00 | 0.00 | 0.00 | 0.00 | 0.00 | 0.00 | 1.834 | 0.000 | 0.00 | 8.7 |
| 4.2 | 3.39 | 3.52 | 3.42 | 0.02 | 0.01 | -0.05 | 0.00 | 0.00 | 0.00 | 0.00 | 0.00 | 0.00 | 1.855 | 0.000 | 0.00 | 9.0 |
| 4.3 | 3.48 | 3.63 | 3.52 | 0.02 | 0.02 | -0.06 | 0.00 | 0.00 | 0.00 | 0.00 | 0.00 | 0.00 | 1.882 | 0.000 | 0.00 | 9.4 |
| 4.4 | 3.62 | 3.78 | 3.66 | 0.02 | 0.03 | -0.09 | 0.01 | 0.02 | 0.01 | 0.00 | 0.00 | 0.00 | 1.920 | 0.003 | 0.15 | 9.9 |
| 4.5 | 3.82 | 3.97 | 3.87 | 0.00 | 0.09 | -0.15 | 0.13 | 0.08 | 0.05 | 0.05 | -0.02 | -0.04 | 1.972 | 0.023 | 1.04 | 10.7 |
| 4.6 | 3.87 | 4.15 | 3.98 | -0.05 | 0.19 | -0.09 | 0.32 | 0.20 | 0.30 | -0.08 | 0.17 | -0.15 | 2.002 | 0.067 | 3.14 | 11.2 |
| 4.7 | 3.71 | 4.41 | 3.88 | 0.04 | 0.00 | 0.01 | 0.35 | 0.35 | 0.31 | -0.07 | 0.17 | -0.04 | 2.002 | 0.084 | 4.00 | 11.2 |
| 4.8 | 3.98 | 4.12 | 4.25 | 0.04 | 0.09 | -0.04 | 0.44 | 1.05 | 0.52 | -0.21 | 0.26 | -0.21 | 2.035 | 0.164 | 8.00 | 12.0 |
| 4.9 | 3.97 | 4.03 | 4.15 | 0.10 | -0.14 | 0.09 | 0.39 | 0.49 | 0.68 | -0.12 | 0.26 | -0.10 | 2.017 | 0.129 | 6.39 | 11.6 |
| 5.0 | 4.13 | 4.37 | 4.15 | 0.13 | -0.20 | 0.15 | 0.48 | 0.70 | 0.79 | -0.18 | 0.21 | -0.11 | 2.060 | 0.159 | 8.04 | 12.3 |
| 5.1 | 4.33 | 4.65 | 4.25 | 0.26 | -0.12 | 0.11 | 0.72 | 0.89 | 0.95 | -0.12 | 0.14 | 0.02 | 2.110 | 0.202 | 10.46 | 13.1 |
| 5.2 | 4.39 | 4.72 | 4.55 | 0.30 | -0.17 | 0.23 | 0.80 | 1.27 | 1.21 | 0.13 | 0.18 | 0.27 | 2.150 | 0.255 | 13.44 | 13.9 |
| 5.3 | 4.71 | 4.64 | 4.73 | 0.07 | -0.08 | -0.22 | 1.09 | 1.62 | 1.61 | 0.11 | 0.23 | 0.41 | 2.191 | 0.328 | 17.64 | 15.0 |
| 5.4 | 4.38 | 4.52 | 4.36 | 0.08 | -0.36 | -0.30 | 1.30 | 1.87 | 1.65 | -0.12 | 0.13 | -0.11 | 2.135 | 0.377 | 20.61 | 14.4 |
| 5.5 | 4.77 | 4.21 | 4.67 | 0.09 | -0.61 | 0.19 | 1.66 | 2.10 | 2.41 | 0.06 | 0.19 | 0.04 | 2.185 | 0.471 | 26.25 | 15.8 |
| 5.6 | 4.56 | 4.41 | 3.89 | 0.15 | -0.27 | -0.29 | 1.63 | 2.12 | 2.54 | -0.32 | -0.24 | 0.23 | 2.128 | 0.493 | 27.97 | 15.3 |
| 5.7 | 4.93 | 4.69 | 3.87 | 0.58 | -0.30 | -0.38 | 2.51 | 2.35 | 2.30 | 0.08 | -0.19 | -0.08 | 2.189 | 0.545 | 31.49 | 16.3 |
| 5.8 | 5.05 | 4.80 | 3.78 | 0.46 | -0.36 | -0.32 | 2.75 | 2.70 | 2.67 | 0.27 | 0.03 | -0.31 | 2.218 | 0.610 | 35.87 | 17.3 |
| 5.9 | 4.77 | 4.82 | 3.51 | 0.33 | 0.12 | -0.24 | 3.75 | 4.34 | 2.98 | 0.68 | -0.34 | -0.43 | 2.246 | 0.822 | 49.14 | 19.7 |
| 6.0 | 3.81 | 3.58 | 3.26 | 0.27 | -0.34 | 0.23 | 4.49 | 4.97 | 3.93 | 0.63 | -0.34 | -0.58 | 2.151 | 1.038 | 63.10 | 21.7 |
| 6.1 | 2.87 | 1.48 | 2.56 | -0.67 | 0.03 | 0.45 | 5.30 | 5.86 | 4.08 | 1.29 | 0.05 | -0.55 | 1.985 | 1.280 | 79.12 | 24.7 |
| 6.2 | 1.00 | 1.12 | 1.26 | -0.81 | -0.45 | 0.29 | 4.61 | 4.69 | 3.63 | 0.37 | -0.08 | 0.01 | 1.670 | 1.290 | 81.07 | 24.4 |
| 6.3 | 0.54 | -0.11 | 1.39 | -0.29 | 0.08 | -0.02 | 3.67 | 3.15 | 3.18 | -0.62 | -0.72 | 0.21 | 1.413 | 1.179 | 75.31 | 22.2 |
| 6.4 | 0.25 | 0.31 | 0.77 | -0.13 | 0.54 | 0.05 | 2.79 | 2.10 | 2.36 | -0.13 | -0.26 | 0.04 | 1.204 | 1.003 | 65.07 | 18.3 |
| 6.5 | 0.15 | 0.60 | 1.03 | -0.11 | 0.33 | 0.16 | 1.79 | 1.55 | 1.86 | -0.03 | 0.09 | -0.02 | 1.102 | 0.787 | 51.88 | 13.6 |
| 6.6 | 0.73 | 0.87 | 0.85 | 0.11 | 0.03 | 0.19 | 1.50 | 1.65 | 1.49 | -0.24 | 0.11 | 0.02 | 1.132 | 0.682 | 45.64 | 9.8 |
| 6.7 | 0.96 | 1.06 | 1.08 | 0.09 | 0.05 | 0.16 | 1.19 | 1.03 | 1.19 | -0.06 | -0.09 | 0.11 | 1.134 | 0.501 | 34.02 | 5.7 |
| 6.8 | 1.18 | 1.10 | 1.23 | 0.07 | 0.10 | 0.00 | 0.92 | 0.95 | 0.88 | -0.03 | -0.01 | 0.06 | 1.152 | 0.396 | 27.32 | 3.8 |
| 6.9 | 1.54 | 1.49 | 1.51 | 0.07 | -0.06 | 0.01 | 0.91 | 0.98 | 0.84 | 0.14 | 0.11 | 0.11 | 1.280 | 0.356 | 24.88 | 3.9 |
| 7.0 | 1.69 | 1.69 | 1.74 | 0.05 | -0.13 | 0.01 | 0.73 | 0.81 | 0.66 | 0.03 | 0.05 | 0.01 | 1.335 | 0.274 | 19.42 | 3.4 |
| 7.1 | 1.84 | 1.71 | 1.92 | -0.07 | -0.08 | 0.02 | 0.89 | 0.79 | 0.64 | 0.06 | -0.09 | 0.10 | 1.379 | 0.280 | 20.12 | 3.9 |
| 7.2 | 2.06 | 2.11 | 2.27 | -0.10 | -0.04 | -0.14 | 0.90 | 0.90 | 0.81 | 0.10 | -0.06 | 0.00 | 1.494 | 0.291 | 21.24 | 5.3 |
| 7.3 | 2.08 | 2.07 | 2.01 | -0.08 | -0.17 | -0.03 | 1.26 | 1.39 | 1.17 | -0.22 | -0.17 | -0.01 | 1.494 | 0.426 | 31.49 | 6.6 |
| 7.4 | 1.27 | 2.04 | 1.76 | 0.18 | -0.14 | -0.13 | 1.07 | 0.91 | 0.96 | 0.02 | -0.09 | -0.03 | 1.349 | 0.363 | 27.25 | 4.8 |
| 7.5 | 1.73 | 2.34 | 1.94 | 0.18 | -0.01 | -0.03 | 0.64 | 0.96 | 0.98 | 0.05 | -0.12 | -0.17 | 1.446 | 0.298 | 22.63 | 4.7 |
| 7.6 | 2.11 | 1.82 | 2.01 | 0.02 | -0.08 | 0.11 | 0.62 | 1.46 | 0.67 | 0.08 | -0.09 | -0.19 | 1.443 | 0.318 | 24.53 | 5.3 |
| 7.7 | 2.33 | 2.06 | 2.24 | 0.00 | -0.05 | 0.13 | 0.54 | 0.60 | 0.56 | 0.10 | -0.14 | 0.02 | 1.498 | 0.189 | 14.73 | 4.5 |
| 7.8 | 2.72 | 2.79 | 2.56 | 0.14 | -0.09 | 0.06 | 0.72 | 0.68 | 0.41 | 0.07 | -0.16 | 0.00 | 1.650 | 0.183 | 14.43 | 6.5 |
| 7.9 | 2.70 | 2.68 | 2.73 | -0.01 | 0.04 | 0.01 | 0.69 | 0.84 | 0.58 | -0.03 | -0.10 | -0.01 | 1.658 | 0.212 | 16.97 | 6.8 |
| 8.0 | 3.25 | 3.38 | 3.06 | 0.07 | 0.04 | 0.12 | 1.06 | 1.20 | 0.68 | 0.12 | -0.07 | -0.02 | 1.818 | 0.269 | 21.85 | 9.3 |
| 8.1 | 3.00 | 2.36 | 3.40 | -0.22 | -0.02 | 0.27 | 1.47 | 2.47 | 0.83 | 0.40 | 0.07 | 0.22 | 1.767 | 0.450 | 36.97 | 10.9 |
| 8.2 | 2.97 | 1.93 | 3.47 | -0.31 | -0.17 | 0.02 | 1.57 | 1.13 | 1.25 | -0.03 | -0.13 | 0.07 | 1.714 | 0.384 | 31.92 | 8.8 |
| 8.3 | 2.67 | 2.36 | 3.07 | -0.13 | -0.02 | -0.16 | 2.41 | 2.15 | 2.04 | -0.32 | -0.49 | 0.66 | 1.759 | 0.625 | 52.62 | 12.3 |
| 8.4 | 2.34 | 1.86 | 2.91 | 0.03 | 0.15 | -0.57 | 1.68 | 1.49 | 1.88 | -0.25 | -0.01 | 0.01 | 1.624 | 0.518 | 44.11 | 9.4 |
| 8.5 | 2.27 | 2.24 | 3.05 | -0.21 | -0.20 | -0.24 | 1.77 | 1.23 | 1.96 | -0.08 | -0.13 | -0.09 | 1.664 | 0.497 | 42.82 | 9.3 |
| 8.6 | 2.41 | 2.38 | 2.92 | 0.09 | -0.37 | -0.23 | 2.03 | 1.40 | 2.66 | -0.34 | -0.27 | -0.56 | 1.710 | 0.594 | 51.79 | 11.1 |
| 8.7 | 2.64 | 2.94 | 2.58 | -0.19 | 0.02 | 0.32 | 1.88 | 1.23 | 2.61 | -0.16 | -0.66 | -0.26 | 1.738 | 0.549 | 48.41 | 11.2 |
| 8.8 | 2.64 | 3.23 | 2.12 | 0.15 | 0.73 | 0.25 | 1.86 | 1.99 | 2.68 | -0.51 | -0.30 | 0.52 | 1.746 | 0.623 | 55.54 | 12.5 |
| 8.9 | 2.48 | 3.20 | 1.73 | 0.83 | 0.87 | -0.48 | 1.82 | 2.71 | 2.02 | -0.34 | -0.02 | 0.23 | 1.698 | 0.643 | 58.04 | 13.3 |
| 9.0 | 2.09 | 2.86 | 2.29 | 0.59 | 0.45 | -0.57 | 3.10 | 3.40 | 2.57 | 0.42 | 0.17 | -0.16 | 1.772 | 0.853 | 77.85 | 16.0 |
| 9.1 | 1.11 | 0.00 | 1.55 | -0.09 | 0.60 | 0.22 | 3.34 | 4.73 | 2.76 | 1.48 | 0.48 | -0.67 | 1.517 | 1.189 | 109.71 | 20.8 |
| 9.2 | 0.75 | 0.44 | 0.85 | -0.46 | -0.10 | 0.42 | 1.59 | 2.00 | 1.85 | 0.02 | 0.10 | 0.04 | 1.144 | 0.792 | 73.81 | 13.5 |
| 9.3 | 1.18 | 1.06 | 1.20 | -0.04 | -0.10 | 0.20 | 1.75 | 1.70 | 1.82 | 0.19 | -0.07 | -0.02 | 1.273 | 0.689 | 64.94 | 9.8 |
| 9.4 | 1.10 | 0.68 | 0.83 | -0.11 | -0.01 | 0.23 | 1.35 | 1.90 | 1.66 | 0.27 | 0.00 | 0.13 | 1.167 | 0.701 | 66.81 | 10.2 |
| 9.5 | 1.38 | 0.84 | 1.38 | -0.34 | 0.08 | -0.04 | 1.53 | 1.78 | 1.89 | 0.06 | -0.20 | -0.18 | 1.285 | 0.673 | 64.82 | 9.8 |
| 9.6 | 1.67 | 0.66 | 1.23 | -0.24 | 0.15 | 0.33 | 0.93 | 1.16 | 1.22 | 0.06 | -0.02 | -0.01 | 1.184 | 0.466 | 45.38 | 6.7 |
| 9.7 | 2.11 | 1.23 | 1.63 | -0.30 | 0.16 | 0.11 | 1.44 | 0.72 | 0.79 | -0.15 | 0.07 | -0.10 | 1.339 | 0.367 | 36.05 | 4.6 |
| 9.8 | 2.14 | 1.53 | 2.01 | -0.15 | 0.03 | 0.23 | 0.99 | 1.06 | 0.98 | -0.12 | 0.20 | -0.06 | 1.422 | 0.356 | 35.34 | 5.3 |
| 9.9 | 3.23 | 2.28 | 2.66 | -0.38 | 0.07 | 0.32 | 2.91 | 1.06 | 1.26 | -0.52 | 0.12 | 0.00 | 1.725 | 0.505 | 50.70 | 10.0 |
| 10.0 | 0.87 | 2.10 | 2.65 | 0.68 | -0.93 | 0.52 | 2.86 | 1.13 | 2.47 | -0.62 | -0.16 | 0.56 | 1.538 | 0.701 | 71.05 | 14.0 |
| 10.1 | 1.64 | 3.04 | 0.52 | 1.45 | 0.27 | -0.19 | 2.16 | 1.69 | 1.93 | 0.60 | -0.67 | -0.20 | 1.471 | 0.655 | 67.01 | 12.6 |
| 10.2 | 0.49 | 2.00 | 1.39 | -0.33 | 0.09 | 0.13 | 3.07 | 4.52 | 2.06 | 1.92 | 0.10 | 0.33 | 1.543 | 1.042 | 107.76 | 16.9 |
| 10.3 | -0.12 | 0.33 | 1.18 | -0.68 | 0.57 | -0.30 | 2.07 | 3.05 | 1.97 | -0.17 | -0.56 | 0.07 | 1.198 | 0.985 | 102.88 | 19.2 |
| 10.4 | 0.58 | 0.08 | 1.43 | -0.77 | 0.15 | 0.17 | 1.33 | 1.50 | 1.91 | -0.26 | 0.37 | -0.20 | 1.101 | 0.717 | 75.63 | 15.9 |
| 10.5 | 0.84 | 0.04 | 1.86 | -0.08 | -0.25 | 0.26 | 1.12 | 1.21 | 2.37 | -0.19 | 0.22 | -0.18 | 1.168 | 0.671 | 71.43 | 11.5 |
| 10.6 | 0.50 | 0.25 | -0.21 | -0.01 | 0.08 | 0.09 | 0.99 | 0.67 | 1.23 | 0.00 | -0.37 | 0.24 | 0.762 | 0.634 | 68.10 | 13.3 |
| 10.7 | 0.92 | 0.23 | 0.22 | 0.00 | 0.48 | -0.25 | 1.25 | 0.66 | 1.03 | -0.07 | 0.22 | 0.12 | 0.877 | 0.559 | 60.58 | 12.1 |
| 10.8 | 0.46 | 0.78 | 0.82 | -0.04 | 0.02 | -0.12 | 0.38 | 0.40 | 0.60 | 0.01 | -0.06 | -0.02 | 0.869 | 0.264 | 28.89 | 2.9 |
| 10.9 | 0.70 | 0.76 | 0.94 | -0.07 | 0.11 | -0.10 | 0.60 | 0.45 | 0.75 | 0.00 | 0.11 | 0.03 | 0.948 | 0.315 | 34.84 | 2.8 |
| 11.0 | 1.00 | 0.92 | 1.06 | -0.06 | 0.00 | -0.03 | 0.69 | 0.36 | 0.51 | -0.03 | -0.02 | -0.01 | 1.028 | 0.252 | 28.04 | 1.6 |
| 11.1 | 1.02 | 1.20 | 1.24 | 0.02 | 0.04 | -0.01 | 0.39 | 0.19 | 0.37 | -0.01 | 0.06 | 0.04 | 1.084 | 0.147 | 16.49 | 0.7 |
| 11.2 | 1.24 | 1.48 | 1.59 | -0.05 | 0.07 | -0.14 | 0.59 | 0.20 | 0.61 | 0.01 | 0.09 | 0.00 | 1.213 | 0.192 | 21.82 | 1.8 |
| 11.3 | 1.39 | 1.62 | 1.62 | -0.01 | 0.03 | -0.04 | 0.42 | 0.49 | 0.61 | -0.01 | 0.05 | -0.06 | 1.259 | 0.202 | 23.09 | 2.1 |
| 11.4 | 1.61 | 1.83 | 1.78 | 0.02 | 0.00 | -0.07 | 0.34 | 0.49 | 0.67 | -0.02 | 0.03 | -0.01 | 1.331 | 0.188 | 21.74 | 2.7 |
| 11.5 | 1.78 | 2.01 | 1.96 | -0.06 | -0.04 | -0.04 | 0.49 | 0.61 | 0.68 | -0.01 | 0.09 | -0.04 | 1.400 | 0.213 | 24.85 | 3.5 |
| 11.6 | 1.92 | 1.91 | 1.93 | 0.05 | -0.03 | -0.11 | 0.67 | 0.67 | 0.75 | -0.02 | 0.07 | -0.05 | 1.408 | 0.247 | 29.07 | 3.9 |
| 11.7 | 1.85 | 2.02 | 2.19 | 0.08 | -0.06 | -0.05 | 0.73 | 0.72 | 1.04 | 0.04 | 0.01 | -0.12 | 1.450 | 0.286 | 33.93 | 4.7 |
| 11.8 | 1.80 | 1.86 | 2.05 | 0.00 | -0.06 | 0.04 | 0.70 | 1.00 | 1.28 | 0.13 | -0.01 | -0.15 | 1.423 | 0.349 | 41.69 | 5.1 |
| 11.9 | 2.01 | 2.12 | 1.97 | -0.02 | -0.03 | 0.14 | 0.89 | 0.93 | 1.05 | 0.14 | 0.00 | 0.01 | 1.463 | 0.328 | 39.55 | 5.2 |
| 12.0 | 1.97 | 1.82 | 1.87 | -0.07 | -0.01 | 0.04 | 0.92 | 1.02 | 1.43 | 0.01 | -0.01 | -0.01 | 1.428 | 0.393 | 47.79 | 5.7 |
| 12.1 | 2.33 | 2.21 | 1.83 | 0.06 | 0.07 | 0.11 | 1.04 | 1.04 | 1.44 | 0.10 | -0.07 | 0.00 | 1.509 | 0.389 | 47.74 | 6.6 |
| 12.2 | 2.08 | 2.03 | 1.83 | -0.16 | -0.03 | 0.04 | 1.20 | 1.28 | 1.30 | 0.01 | -0.03 | 0.01 | 1.471 | 0.427 | 52.85 | 6.5 |
| 12.3 | 1.89 | 1.96 | 1.75 | -0.23 | -0.02 | 0.00 | 1.45 | 1.35 | 1.33 | -0.02 | -0.11 | 0.12 | 1.447 | 0.477 | 59.41 | 6.9 |
| 12.4 | 1.65 | 1.95 | 1.80 | -0.15 | 0.00 | -0.05 | 1.32 | 1.60 | 1.45 | -0.06 | -0.07 | 0.08 | 1.434 | 0.508 | 63.86 | 7.2 |
| 12.5 | 1.75 | 1.82 | 1.71 | -0.15 | 0.11 | -0.08 | 1.21 | 1.38 | 1.37 | -0.10 | -0.06 | -0.01 | 1.407 | 0.468 | 59.35 | 6.4 |
| 12.6 | 1.75 | 1.90 | 1.74 | -0.06 | 0.05 | -0.03 | 1.39 | 1.65 | 1.48 | -0.12 | 0.00 | -0.01 | 1.438 | 0.523 | 66.78 | 7.5 |
| 12.7 | 1.75 | 1.60 | 1.81 | 0.02 | 0.09 | -0.11 | 1.48 | 1.67 | 1.52 | -0.19 | -0.07 | 0.02 | 1.422 | 0.547 | 70.47 | 7.8 |
| 12.8 | 1.76 | 1.73 | 1.89 | -0.04 | -0.01 | -0.02 | 1.42 | 1.55 | 1.72 | 0.00 | 0.10 | -0.06 | 1.445 | 0.541 | 70.24 | 7.8 |
| 12.9 | 1.60 | 1.72 | 1.69 | 0.00 | -0.01 | -0.05 | 1.59 | 1.66 | 1.68 | -0.21 | -0.05 | -0.09 | 1.417 | 0.579 | 75.70 | 8.2 |
| 13.0 | 1.53 | 1.45 | 1.64 | 0.05 | -0.03 | 0.05 | 1.65 | 1.71 | 1.76 | -0.17 | -0.07 | -0.12 | 1.385 | 0.616 | 81.16 | 8.7 |
| 13.1 | 1.49 | 1.51 | 1.57 | 0.13 | 0.03 | 0.11 | 1.52 | 1.85 | 1.72 | -0.12 | -0.05 | -0.03 | 1.379 | 0.616 | 81.84 | 8.7 |
| 13.2 | 1.54 | 1.34 | 1.57 | 0.18 | 0.03 | 0.12 | 1.50 | 1.68 | 1.84 | 0.00 | -0.10 | 0.05 | 1.364 | 0.613 | 82.06 | 8.6 |
| 13.3 | 1.51 | 1.22 | 1.53 | 0.11 | 0.00 | 0.00 | 1.66 | 1.82 | 1.75 | -0.01 | -0.08 | 0.13 | 1.354 | 0.644 | 86.78 | 9.1 |
| 13.4 | 1.41 | 1.25 | 1.50 | 0.12 | 0.07 | 0.01 | 1.71 | 1.64 | 1.92 | 0.06 | -0.08 | -0.02 | 1.346 | 0.652 | 88.56 | 9.2 |
| 13.5 | 1.29 | 1.14 | 1.19 | 0.15 | 0.04 | 0.02 | 1.66 | 1.67 | 2.08 | 0.07 | -0.03 | 0.10 | 1.300 | 0.695 | 95.06 | 9.9 |
| 13.6 | 1.22 | 1.25 | 1.04 | 0.01 | -0.03 | -0.08 | 1.53 | 1.54 | 1.81 | 0.10 | -0.01 | 0.03 | 1.260 | 0.644 | 88.81 | 8.8 |
| 13.7 | 1.16 | 1.10 | 0.92 | 0.09 | 0.02 | -0.07 | 1.54 | 1.72 | 1.81 | 0.08 | -0.13 | 0.01 | 1.237 | 0.684 | 94.98 | 9.6 |
| 13.8 | 1.16 | 0.96 | 0.98 | 0.01 | 0.13 | 0.02 | 1.64 | 1.57 | 1.76 | 0.11 | -0.14 | -0.01 | 1.222 | 0.678 | 94.82 | 9.5 |
| 13.9 | 1.11 | 0.98 | 0.89 | 0.04 | 0.19 | 0.03 | 1.39 | 1.63 | 1.69 | 0.02 | -0.08 | 0.02 | 1.194 | 0.658 | 92.70 | 9.1 |
| 14.0 | 1.04 | 0.77 | 0.89 | 0.01 | 0.18 | -0.01 | 1.38 | 1.45 | 1.49 | 0.09 | -0.06 | 0.01 | 1.139 | 0.632 | 89.67 | 8.6 |
| 14.1 | 1.17 | 0.83 | 0.85 | -0.02 | 0.20 | -0.03 | 1.49 | 1.39 | 1.59 | 0.11 | 0.00 | 0.10 | 1.166 | 0.639 | 91.34 | 8.7 |
| 14.2 | 1.02 | 0.91 | 0.88 | -0.05 | 0.15 | -0.11 | 1.44 | 1.45 | 1.42 | 0.17 | 0.03 | 0.06 | 1.152 | 0.624 | 89.81 | 8.3 |
| 14.3 | 0.98 | 0.86 | 0.90 | -0.08 | 0.15 | -0.06 | 1.39 | 1.37 | 1.39 | 0.11 | 0.03 | -0.01 | 1.135 | 0.610 | 88.45 | 8.0 |
| 14.5 | 0.89 | 0.68 | 0.87 | -0.10 | 0.19 | -0.06 | 1.52 | 1.34 | 1.36 | 0.05 | 0.06 | -0.04 | 1.104 | 0.637 | 93.55 | 8.8 |
| 15.0 | 0.81 | 0.73 | 0.62 | -0.06 | 0.03 | 0.00 | 1.20 | 1.09 | 1.23 | -0.01 | 0.08 | -0.10 | 1.023 | 0.573 | 87.15 | 7.5 |
| 15.5 | 0.81 | 0.74 | 0.68 | -0.03 | -0.01 | 0.02 | 0.95 | 0.88 | 0.97 | -0.03 | 0.09 | -0.07 | 0.984 | 0.474 | 74.41 | 5.4 |
| 16.0 | 0.92 | 1.00 | 0.86 | -0.03 | -0.02 | 0.03 | 0.85 | 0.78 | 0.78 | 0.00 | 0.03 | -0.01 | 1.038 | 0.387 | 62.83 | 3.6 |
| 16.5 | 0.98 | 0.95 | 0.95 | -0.02 | 0.03 | 0.02 | 0.78 | 0.78 | 0.79 | -0.05 | 0.02 | -0.01 | 1.048 | 0.374 | 62.53 | 3.3 |
| 17.0 | 0.99 | 1.02 | 0.96 | -0.01 | 0.02 | 0.02 | 0.72 | 0.67 | 0.68 | -0.03 | 0.06 | -0.06 | 1.048 | 0.329 | 56.67 | 2.6 |
| 17.5 | 1.11 | 1.07 | 0.99 | -0.02 | -0.02 | 0.01 | 0.76 | 0.69 | 0.80 | -0.02 | 0.02 | -0.01 | 1.084 | 0.346 | 61.30 | 2.9 |
| 18.0 | 1.04 | 1.10 | 1.04 | 0.01 | -0.05 | 0.01 | 0.76 | 0.66 | 0.76 | 0.01 | 0.02 | -0.02 | 1.084 | 0.336 | 61.38 | 2.7 |
| 18.5 | 1.14 | 1.18 | 1.05 | 0.00 | -0.04 | 0.02 | 0.76 | 0.69 | 0.71 | 0.01 | -0.01 | -0.02 | 1.109 | 0.325 | 60.85 | 2.6 |
| 19.0 | 1.14 | 1.24 | 1.11 | 0.01 | -0.01 | 0.02 | 0.79 | 0.75 | 0.76 | 0.01 | 0.01 | -0.04 | 1.131 | 0.338 | 65.10 | 2.8 |
| 19.5 | 1.11 | 1.17 | 1.09 | -0.01 | -0.02 | 0.04 | 0.80 | 0.79 | 0.78 | 0.01 | 0.01 | -0.07 | 1.118 | 0.353 | 69.82 | 3.0 |
| 20.0 | 1.15 | 1.19 | 1.15 | -0.03 | -0.03 | 0.09 | 0.77 | 0.86 | 0.86 | -0.01 | -0.03 | 0.05 | 1.138 | 0.364 | 73.83 | 3.2 |
| 20.5 | 1.18 | 1.20 | 1.12 | 0.02 | -0.03 | 0.08 | 0.85 | 0.84 | 0.82 | 0.00 | -0.03 | 0.04 | 1.141 | 0.367 | 76.21 | 3.3 |
| 21.0 | 1.12 | 1.14 | 1.13 | -0.02 | 0.00 | 0.01 | 0.88 | 0.87 | 0.85 | -0.02 | -0.02 | 0.06 | 1.130 | 0.383 | 81.53 | 3.5 |
| 21.5 | 1.11 | 1.09 | 1.08 | 0.01 | 0.04 | 0.01 | 0.85 | 0.94 | 0.90 | 0.07 | -0.01 | 0.09 | 1.120 | 0.401 | 87.47 | 3.8 |
| 22.0 | 1.05 | 1.07 | 1.04 | -0.02 | 0.02 | -0.01 | 0.94 | 0.94 | 0.88 | 0.02 | 0.02 | 0.03 | 1.108 | 0.415 | 92.63 | 4.0 |
| 22.5 | 1.05 | 1.07 | 1.06 | -0.02 | -0.01 | -0.01 | 0.93 | 0.94 | 0.93 | 0.01 | 0.01 | 0.03 | 1.112 | 0.420 | 95.75 | 4.1 |
| 23.0 | 1.05 | 1.04 | 1.06 | -0.03 | 0.01 | -0.02 | 0.93 | 0.97 | 0.99 | 0.02 | 0.01 | 0.03 | 1.112 | 0.433 | 100.83 | 4.3 |
| 23.5 | 1.06 | 1.01 | 0.98 | -0.03 | 0.02 | 0.02 | 0.93 | 0.95 | 0.96 | 0.02 | 0.03 | 0.01 | 1.096 | 0.430 | 102.44 | 4.3 |
| 24.0 | 0.94 | 0.94 | 0.89 | -0.05 | 0.02 | 0.01 | 0.96 | 0.90 | 0.94 | -0.01 | 0.03 | 0.01 | 1.058 | 0.442 | 107.49 | 4.5 |
| 24.5 | 0.87 | 0.95 | 0.88 | -0.02 | 0.00 | 0.03 | 0.99 | 0.91 | 0.90 | -0.02 | 0.05 | 0.00 | 1.048 | 0.447 | 110.93 | 4.6 |
| 25.0 | 0.86 | 0.88 | 0.85 | -0.05 | -0.01 | 0.02 | 0.87 | 0.92 | 0.83 | -0.02 | 0.05 | -0.01 | 1.023 | 0.428 | 108.53 | 4.3 |

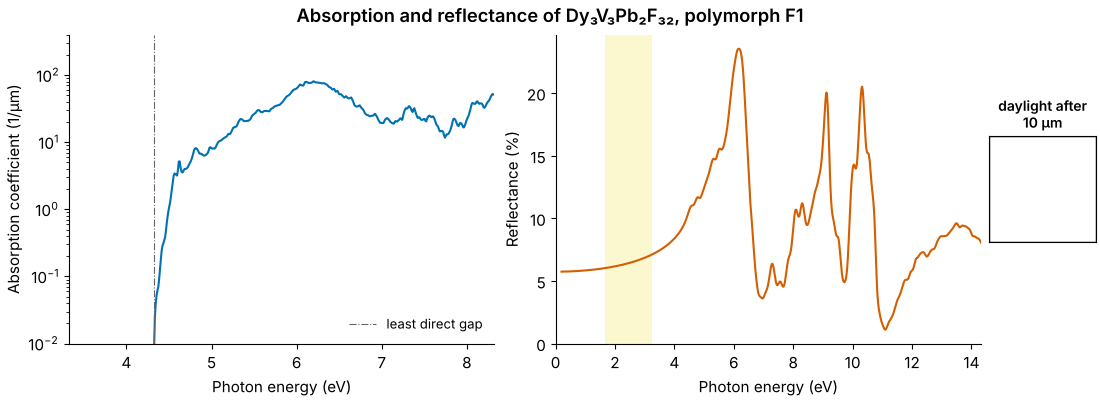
The absorption coefficient of the mean permittivity (left), and the reflectance face on as a mean over polarisations, smoothed by 0.05 eV (middle), moved up by 1.46 eV to HSE06's gap. Yellow marks the visible range. The square is the colour of daylight after 10 µm of the crystal, with no loss to reflection.

Daylight that has passed 10 µm of the crystal has the CIELAB coordinates L* 100, a* 0, b* 0, which is colourless. With no shift it has L* 100, a* -3, b* 5, which is pale yellow-green. Daylight and the eye are the CIE's standards, D65 and the observer of 1931. Excitons, which are left out, absorb below the gap, and so could colour it.

These are the most prominent peaks of the mean ε₂ between bands below 14 eV, after smoothing by 0.1 eV. The shares are those of the transitions within 0.25 eV of each, by the shells on which they start and end.

| Energy (eV) | ε₂ | Largest shares |
| --- | --- | --- |
| 6.08 | 4.40 | F p → V d 63% and F p → F p 22% |
| 7.32 | 1.06 | F p → V d 46%, F p → F p 25% and F p → Pb s 15% |
| 9.06 | 2.95 | F p → V d 41%, F p → F p 26% and F p → Pb s 14% |
| 10.20 | 2.54 | F p → V d 61% and F p → F p 21% |
| 13.44 | 1.75 | F p → Dy d 59%, F p → F p 13% and F p → Pb p 10% |

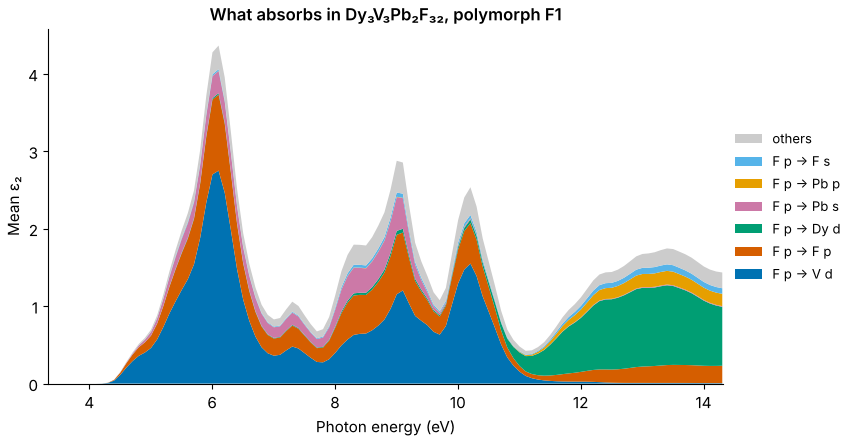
The mean ε₂, moved up by 1.46 eV to HSE06's gap, smoothed by 0.1 eV and split by the shells on which its transitions start and end. The shares are those at the coarser mesh's points, by the states' weights in the atoms' spheres.

#### Energy loss and films

A fast electron loses energy in proportion to −Im(1/ε), which peaks at a plasmon, where ε₁ passes through zero. A peak at which ε₁ stays far from zero comes from transitions between bands, and the main plasmon can lie above the range shown. Local fields, which are left out, move such peaks, and transitions above 30 eV count here only by their static part.

A free-standing film of thickness d passes the share |(1 − r²) e^(iδ) / (1 − r² e^(2iδ))|² of the light, with r = (√ε − 1)/(√ε + 1) and δ = 2π √ε d/λ. The table gives it in %, for the mean permittivity.

| Wavelength (nm) | 50 nm | 200 nm | 1000 nm |
| --- | --- | --- | --- |
| 193 | 5.4 | 0.0 | 0.0 |
| 248 | 57.5 | 15.0 | 0.0 |
| 355 | 74.3 | 99.7 | 93.8 |
| 405 | 76.9 | 82.2 | 76.1 |
| 486 | 81.1 | 79.4 | 98.5 |
| 589 | 85.5 | 95.7 | 81.7 |
| 656 | 87.6 | 100.0 | 99.3 |
| 1064 | 94.6 | 81.2 | 98.3 |
| 1550 | 97.3 | 80.2 | 97.1 |
| 2500 | 98.9 | 87.8 | 85.2 |

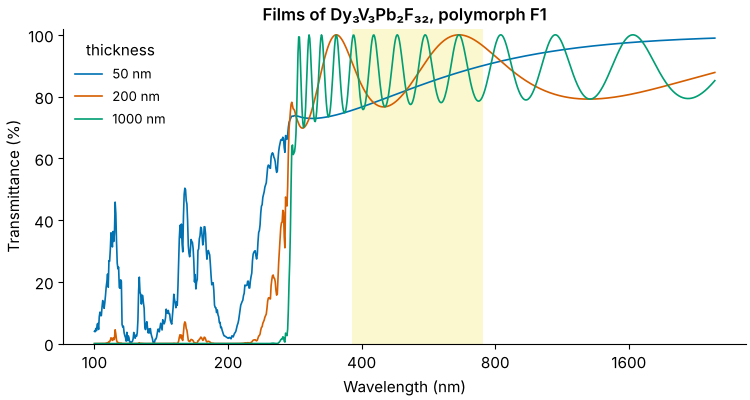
The transmittance of free-standing films of fine grains, with their interference fringes, moved up by 1.46 eV to HSE06's gap. Yellow marks the visible range.

#### Refractive index

Under the gap the principal indices are the roots of the tensor's eigenvalues, and the birefringence is the greatest less the least. The lattice's part, which lowers the index in the infrared, is left out.

| Wavelength (nm) | Least | Middle | Greatest | Mean | Birefringence |
| --- | --- | --- | --- | --- | --- |
| 355 | 1.737 | 1.741 | 1.769 | 1.749 | 0.032 |
| 405 | 1.702 | 1.707 | 1.731 | 1.713 | 0.030 |
| 486 | 1.672 | 1.678 | 1.700 | 1.683 | 0.028 |
| 589 | 1.653 | 1.660 | 1.680 | 1.664 | 0.027 |
| 656 | 1.646 | 1.653 | 1.672 | 1.657 | 0.026 |
| 1064 | 1.629 | 1.636 | 1.654 | 1.640 | 0.025 |
| 1550 | 1.624 | 1.631 | 1.649 | 1.635 | 0.025 |
| 2500 | 1.622 | 1.628 | 1.646 | 1.632 | 0.024 |
| 5000 | 1.620 | 1.627 | 1.645 | 1.631 | 0.024 |

The Abbe number is (n₅₈₉ − 1)/(n₄₈₆ − n₆₅₆) = 0.6643/0.02604 = 26. Infrared phonons and excitons, which are missing, would both lower it.

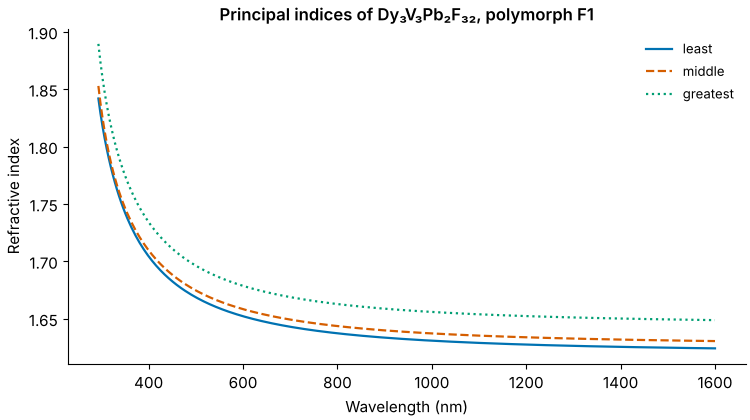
The three principal refractive indices where the crystal doesn't absorb by direct transitions, moved up by 1.46 eV to HSE06's gap. The lattice's part is left out.

Up to 3.24 eV the mean permittivity fits Sellmeier's form n² = 1.7898 + 0.8680 λ²/(λ² − 0.03975), with λ in µm, and misses by 1.5e-04 as a root mean square. From it come the group index, n − λ dn/dλ, and the dispersion of the group velocity, λ³/(2πc²) d²n/dλ². The lattice's part, which turns the dispersion negative in the infrared, is left out.

| Wavelength (nm) | Index | Group index | Dispersion (fs²/mm) |
| --- | --- | --- | --- |
| 405 | 1.713 | 1.927 | 637 |
| 486 | 1.683 | 1.809 | 403 |
| 589 | 1.664 | 1.741 | 276 |
| 656 | 1.657 | 1.716 | 230 |
| 1064 | 1.640 | 1.660 | 118 |
| 1550 | 1.635 | 1.644 | 76 |
| 2500 | 1.632 | 1.635 | 46 |

#### Excitons

The gap is indirect, so this is the exciton between the two band edges, and not the one that light makes directly. The band structure's run gave the edges' curvatures along x, y and z, as inverse masses in units of the free electron's: 0.115, 0.220, 0.010 for holes and 0.157, 0.021, -0.010 for electrons. Their means are 0.115 and 0.056, so the reduced mass is μ = 1/(0.115 + 0.056) = 5.848. With the electronic permittivity ε = 2.66, the hydrogen model binds an exciton by 13.606 eV × μ/ε² = 11266 meV, at a radius of 0.529 Å × ε/μ = 0.2 Å. That radius is under 8 Å, the least at which the model is trusted here, so the number only says that the exciton is tightly bound.

#### Error bars

Each value was found again from the coarser mesh's spectrum, and with the gap raised by its own error bar. Its error bar is the root of the sum of the two changes' squares. That covers the sampling of the Brillouin zone alone, and not along a₃, where both meshes have the same count. The last column has each value with r²SCAN+rVV10's own gap, and so shows how much it hangs on the functional. Neither covers excitons, local fields or the lattice's motion.

|  | Finer mesh | Coarser mesh | Gap raised by its error bar | ± | With no shift |
| --- | --- | --- | --- | --- | --- |
| Mean electronic permittivity after the shift | 2.658 | 2.674 | 2.657 | 0.017 | 2.970 |
| Least principal permittivity | 2.624 | 2.639 | 2.624 | 0.014 | 2.928 |
| Greatest principal permittivity | 2.704 | 2.727 | 2.703 | 0.023 | 3.031 |
| Mean index at 589 nm | 1.6643 | 1.6700 | 1.6641 | 0.0056 | 1.8014 |
| Birefringence at 589 nm without local fields | 0.0266 | 0.0295 | 0.0265 | 0.0029 | 0.0346 |
| Abbe number | 25.5 | 25.3 | 25.5 | 0.2 | 11.0 |
| Energy at which absorption first reaches 1 per µm (eV) | 4.497 | 4.513 | 4.499 | 0.016 | 3.068 |
| Absorption 0.5 eV above the least direct gap (1/µm) | 8.05 | 7.30 | 8.07 | 0.75 | 5.57 |
| Absorption 1 eV above the least direct gap (1/µm) | 20.96 | 19.38 | 21.01 | 1.58 | 15.15 |
| Reflectance at 589 nm (%) | 6.22 | 6.30 | 6.21 | 0.08 | 8.18 |

The error bar of HSE06's gaps is the 0.0026 eV between its two meshes, and covers the mesh alone.

#### Limits

The shift rests on HSE06. Another hybrid can give another gap, which the error bars don't cover.

The exciton's radius is too small for the hydrogen model, so its binding is only a rough size.

Local fields differ between the axes, so they can change the birefringence by far more than its error bar here. A self-consistent response to a field includes them, and this spectrum doesn't.

HSE06's gap may not have fully settled, since a run with more cycles gives a slightly different one. The error bars don't cover that.



Further known sources of error: the limited number of empty bands; the electrons' incomplete convergence.

## Carrier masses of Dy3V3Pb2F32 (F1)

The bands are VASP's, in r²SCAN, with a Hubbard U where the polymorph has one.

The values are those of state F1-1, which stands for the polymorph.

### The bands

The cell, in Å, is the one relaxed in r²SCAN+rVV10, with 40 atoms. Tensors below are in its Cartesian frame, directions in square brackets are the nearest short multiples of its vectors, within 8°, and k-points are fractions of its reciprocal vectors.

```
    5.3715    -0.0006     0.0002
   -1.3752     7.0151     0.0000
   -1.0736    -0.2855    14.0000
```

The density was found in r²SCAN without spin–orbit coupling, in VASP, with plane waves to 500 eV on a 5×4×2 mesh. rVV10, which serves the forces, is left out.

VASP printed these iterations, with the energy, its change and the residuals:

```
       N       E                     dE             d eps       ncg     rms          rms(c)
DAV:   1    -0.482672123618E+03   -0.48267E+03   -0.65481E+00 14610   0.211E+01    0.590E+00
DAV:   2    -0.482609735257E+03    0.62388E-01   -0.17334E+00 15770   0.193E+01    0.511E+00
DAV:   3    -0.482311334432E+03    0.29840E+00   -0.39911E-01 15580   0.113E+01    0.178E+00
DAV:   4    -0.482293211592E+03    0.18123E-01   -0.85712E-02 16670   0.248E+00    0.855E-01
DAV:   5    -0.482294365257E+03   -0.11537E-02   -0.12956E-02 16070   0.102E+00    0.363E-01
DAV:   6    -0.482294343573E+03    0.21684E-04   -0.32248E-03 16190   0.812E-01    0.200E-01
DAV:   7    -0.482293780317E+03    0.56326E-03   -0.60197E-04 11470   0.436E-01    0.469E-02
DAV:   8    -0.482293771105E+03    0.92121E-05   -0.25430E-04  8420   0.131E-01    0.273E-02
DAV:   9    -0.482293768159E+03    0.29460E-05   -0.50125E-05  5850   0.101E-01
   1 F= -.48229377E+03 E0= -.48229377E+03  d E =-.161944-135
```

Transport needs the bands' slopes within a few kT of each edge, which a uniform mesh smooths over where a valley is narrow. So the levels were found on an 8×6×4 mesh. No band bends sharply enough near an edge to need a finer spacing there. The mesh has 100 distinct k-points. 33 valence and 10 conduction bands come within 1.2 eV of the edges, and BoltzTraP2 fitted each by a Fourier series that reaches 103 Å in real space. The density, the levels and the fit took 981 s on 60 CPUs (AMD EPYC).

These are the levels in eV that VASP returned at those k-points, beginning with the nearest to either edge. V1 is the highest valence level and C1 the lowest conduction level.

| k | V3 | V2 | V1 | C1 | C2 | C3 |
| --- | --- | --- | --- | --- | --- | --- |
| (0, 0.5, 0) | −2.0921 | −2.0341 | −1.9620 | 0.9212 | 1.0531 | 1.1333 |
| (0, 0.5, 0.25) | −2.0925 | −2.0335 | −1.9617 | 0.9212 | 1.0535 | 1.1361 |
| (0, 0.5, 0.5) | −2.0929 | −2.0330 | −1.9614 | 0.9212 | 1.0540 | 1.1397 |
| (0, 0, 0) | −2.0597 | −1.9903 | −1.9360 | 0.9304 | 1.0728 | 1.1291 |
| (0, 0, 0.25) | −2.0598 | −1.9902 | −1.9362 | 0.9305 | 1.0730 | 1.1293 |
| (0, 0, 0.5) | −2.0600 | −1.9899 | −1.9366 | 0.9305 | 1.0732 | 1.1293 |
| (0, 0.333, 0) | −2.0807 | −2.0283 | −1.9596 | 0.9235 | 1.0575 | 1.1329 |
| (0, 0.333, 0.25) | −2.0823 | −2.0276 | −1.9592 | 0.9235 | 1.0581 | 1.1348 |
| (0, 0.333, 0.5) | −2.0834 | −2.0266 | −1.9590 | 0.9235 | 1.0584 | 1.1388 |
| (0, 0.333, −0.25) | −2.0819 | −2.0273 | −1.9593 | 0.9235 | 1.0579 | 1.1361 |
| (0, 0.167, 0) | −2.0632 | −2.0043 | −1.9489 | 0.9280 | 1.0675 | 1.1310 |
| (0, 0.167, 0.25) | −2.0640 | −2.0043 | −1.9489 | 0.9280 | 1.0677 | 1.1313 |
| (0, 0.167, −0.25) | −2.0642 | −2.0032 | −1.9493 | 0.9280 | 1.0674 | 1.1328 |
| (0, 0.167, 0.5) | −2.0649 | −2.0032 | −1.9492 | 0.9281 | 1.0678 | 1.1331 |
| (0.125, 0, 0) | −2.0751 | −2.0039 | −1.9436 | 0.9404 | 1.0738 | 1.1264 |
| (0.125, 0, 0.25) | −2.0755 | −2.0039 | −1.9439 | 0.9404 | 1.0739 | 1.1258 |
| (0.125, 0, −0.25) | −2.0748 | −2.0033 | −1.9439 | 0.9404 | 1.0738 | 1.1277 |
| (0.125, 0, 0.5) | −2.0751 | −2.0034 | −1.9442 | 0.9404 | 1.0739 | 1.1271 |
| (0.125, 0.333, 0.25) | −2.0878 | −2.0255 | −1.9723 | 0.9301 | 1.0597 | 1.1320 |
| (0.125, 0.333, 0) | −2.0878 | −2.0252 | −1.9725 | 0.9302 | 1.0593 | 1.1325 |
| (0.125, 0.333, 0.5) | −2.0880 | −2.0248 | −1.9722 | 0.9302 | 1.0594 | 1.1353 |
| (0.125, 0.333, −0.25) | −2.0881 | −2.0244 | −1.9724 | 0.9302 | 1.0590 | 1.1359 |
| (0.125, 0.167, 0) | −2.0831 | −2.0110 | −1.9579 | 0.9326 | 1.0679 | 1.1296 |
| (0.125, 0.167, 0.25) | −2.0836 | −2.0112 | −1.9577 | 0.9326 | 1.0681 | 1.1283 |
| (0.125, 0.167, 0.5) | −2.0837 | −2.0099 | −1.9581 | 0.9326 | 1.0679 | 1.1304 |
| (0.125, 0.167, −0.25) | −2.0831 | −2.0098 | −1.9582 | 0.9326 | 1.0676 | 1.1319 |
| (0.125, 0.5, 0) | −2.0828 | −2.0375 | −1.9805 | 0.9353 | 1.0555 | 1.1326 |
| (0.125, 0.5, 0.25) | −2.0822 | −2.0375 | −1.9803 | 0.9354 | 1.0561 | 1.1332 |
| (0.125, 0.5, 0.5) | −2.0827 | −2.0373 | −1.9802 | 0.9354 | 1.0560 | 1.1369 |
| (0.125, 0.5, −0.25) | −2.0833 | −2.0370 | −1.9802 | 0.9354 | 1.0555 | 1.1362 |
| (0.125, −0.167, −0.25) | −2.0704 | −2.0077 | −1.9576 | 0.9456 | 1.0702 | 1.1288 |
| (0.125, −0.333, 0) | −2.0702 | −2.0295 | −1.9793 | 0.9430 | 1.0604 | 1.1301 |
| (0.125, −0.333, 0.25) | −2.0703 | −2.0292 | −1.9796 | 0.9430 | 1.0608 | 1.1312 |
| (0.125, −0.333, 0.5) | −2.0706 | −2.0291 | −1.9791 | 0.9430 | 1.0610 | 1.1345 |
| (0.125, −0.333, −0.25) | −2.0706 | −2.0295 | −1.9791 | 0.9430 | 1.0605 | 1.1332 |
| (0.125, −0.167, 0) | −2.0708 | −2.0077 | −1.9578 | 0.9455 | 1.0699 | 1.1267 |
| (0.125, −0.167, 0.5) | −2.0706 | −2.0073 | −1.9582 | 0.9456 | 1.0702 | 1.1298 |
| (0.125, −0.167, 0.25) | −2.0708 | −2.0071 | −1.9583 | 0.9456 | 1.0701 | 1.1276 |
| (0.25, −0.167, −0.25) | −2.0898 | −2.0312 | −1.9602 | 0.9739 | 1.0734 | 1.1255 |
| (0.25, −0.167, 0) | −2.0892 | −2.0309 | −1.9603 | 0.9739 | 1.0734 | 1.1232 |
| (0.25, −0.167, 0.5) | −2.0892 | −2.0312 | −1.9604 | 0.9738 | 1.0733 | 1.1255 |
| (0.25, −0.167, 0.25) | −2.0886 | −2.0308 | −1.9605 | 0.9738 | 1.0734 | 1.1231 |
| (0.25, 0, 0) | −2.0908 | −2.0236 | −1.9617 | 0.9633 | 1.0752 | 1.1223 |
| (0.25, 0, 0.5) | −2.0906 | −2.0233 | −1.9617 | 0.9632 | 1.0750 | 1.1229 |
| (0.25, 0, −0.25) | −2.0911 | −2.0234 | −1.9617 | 0.9632 | 1.0749 | 1.1240 |
| (0.25, 0, 0.25) | −2.0904 | −2.0235 | −1.9618 | 0.9632 | 1.0751 | 1.1210 |
| (0.25, 0.167, 0) | −2.0926 | −2.0173 | −1.9874 | 0.9552 | 1.0698 | 1.1254 |
| (0.25, 0.167, 0.25) | −2.0921 | −2.0174 | −1.9872 | 0.9552 | 1.0698 | 1.1233 |
| (0.25, 0.167, 0.5) | −2.0917 | −2.0171 | −1.9873 | 0.9552 | 1.0695 | 1.1254 |
| (0.25, 0.167, −0.25) | −2.0923 | −2.0169 | −1.9876 | 0.9552 | 1.0695 | 1.1276 |
| (0.375, −0.167, 0.5) | −2.1087 | −2.0394 | −1.9713 | 0.9948 | 1.0744 | 1.1238 |
| (0.375, −0.167, 0.25) | −2.1088 | −2.0390 | −1.9714 | 0.9948 | 1.0743 | 1.1223 |
| (0.375, −0.167, 0) | −2.1090 | −2.0384 | −1.9715 | 0.9949 | 1.0745 | 1.1222 |
| (0.375, −0.167, −0.25) | −2.1092 | −2.0389 | −1.9716 | 0.9948 | 1.0745 | 1.1236 |
| (0.25, 0.333, 0) | −2.0957 | −2.0289 | −2.0011 | 0.9578 | 1.0634 | 1.1290 |
| (0.25, 0.333, 0.25) | −2.0949 | −2.0291 | −2.0014 | 0.9578 | 1.0634 | 1.1274 |
| (0.25, 0.333, 0.5) | −2.0944 | −2.0295 | −2.0011 | 0.9578 | 1.0631 | 1.1300 |
| (0.25, 0.333, −0.25) | −2.0952 | −2.0292 | −2.0009 | 0.9579 | 1.0631 | 1.1318 |
| (0.375, −0.333, 0.5) | −2.1101 | −2.0417 | −1.9806 | 1.0032 | 1.0699 | 1.1283 |
| (0.375, −0.333, −0.25) | −2.1101 | −2.0408 | −1.9806 | 1.0033 | 1.0699 | 1.1284 |
| (0.375, −0.333, 0.25) | −2.1101 | −2.0415 | −1.9807 | 1.0032 | 1.0699 | 1.1264 |
| (0.375, −0.333, 0) | −2.1101 | −2.0405 | −1.9808 | 1.0033 | 1.0700 | 1.1265 |
| (0.375, 0, 0.25) | −2.1050 | −2.0316 | −1.9828 | 0.9844 | 1.0754 | 1.1194 |
| (0.375, 0, 0) | −2.1053 | −2.0316 | −1.9829 | 0.9845 | 1.0754 | 1.1202 |
| (0.375, 0, 0.5) | −2.1049 | −2.0317 | −1.9829 | 0.9843 | 1.0752 | 1.1207 |
| (0.375, 0, −0.25) | −2.1053 | −2.0320 | −1.9831 | 0.9843 | 1.0752 | 1.1214 |
| (0.25, 0.5, 0) | −2.0880 | −2.0452 | −1.9985 | 0.9686 | 1.0613 | 1.1298 |
| (0.25, 0.5, 0.25) | −2.0873 | −2.0455 | −1.9990 | 0.9686 | 1.0615 | 1.1291 |
| (0.25, 0.5, −0.25) | −2.0878 | −2.0454 | −1.9985 | 0.9686 | 1.0610 | 1.1328 |
| (0.25, 0.5, 0.5) | −2.0872 | −2.0455 | −1.9988 | 0.9687 | 1.0613 | 1.1321 |
| (0.25, −0.333, −0.25) | −2.0852 | −2.0398 | −1.9835 | 0.9766 | 1.0658 | 1.1300 |
| (0.25, −0.333, 0) | −2.0850 | −2.0393 | −1.9837 | 0.9767 | 1.0659 | 1.1270 |
| (0.25, −0.333, 0.5) | −2.0849 | −2.0397 | −1.9838 | 0.9766 | 1.0660 | 1.1300 |
| (0.25, −0.333, 0.25) | −2.0848 | −2.0393 | −1.9839 | 0.9766 | 1.0662 | 1.1269 |
| (0.5, 0.333, −0.25) | −2.1248 | −2.0374 | −1.9884 | 1.0081 | 1.0701 | 1.1279 |
| (0.5, 0.333, 0) | −2.1248 | −2.0370 | −1.9886 | 1.0081 | 1.0702 | 1.1272 |
| (0.5, 0.333, 0.5) | −2.1246 | −2.0371 | −1.9886 | 1.0082 | 1.0700 | 1.1282 |
| (0.5, 0.333, 0.25) | −2.1245 | −2.0366 | −1.9887 | 1.0082 | 1.0701 | 1.1274 |
| (0.5, 0.167, −0.25) | −2.1197 | −2.0339 | −1.9906 | 0.9975 | 1.0733 | 1.1234 |
| (0.5, 0.167, 0) | −2.1197 | −2.0331 | −1.9907 | 0.9976 | 1.0732 | 1.1227 |
| (0.5, 0.167, 0.25) | −2.1196 | −2.0328 | −1.9907 | 0.9976 | 1.0732 | 1.1226 |
| (0.5, 0.167, 0.5) | −2.1195 | −2.0335 | −1.9907 | 0.9975 | 1.0732 | 1.1233 |
| (0.5, 0.5, 0) | −2.1198 | −2.0380 | −1.9913 | 1.0140 | 1.0686 | 1.1292 |
| (0.5, 0.5, 0.5) | −2.1204 | −2.0374 | −1.9913 | 1.0140 | 1.0685 | 1.1301 |
| (0.5, 0.5, 0.25) | −2.1202 | −2.0376 | −1.9914 | 1.0139 | 1.0685 | 1.1296 |
| (0.5, 0, 0) | −2.1140 | −2.0308 | −1.9943 | 0.9928 | 1.0751 | 1.1201 |
| (0.5, 0, 0.25) | −2.1138 | −2.0309 | −1.9944 | 0.9926 | 1.0751 | 1.1202 |
| (0.5, 0, 0.5) | −2.1137 | −2.0310 | −1.9946 | 0.9925 | 1.0751 | 1.1203 |
| (0.375, 0.5, −0.25) | −2.1106 | −2.0418 | −1.9947 | 1.0008 | 1.0665 | 1.1306 |
| (0.375, 0.5, 0) | −2.1105 | −2.0420 | −1.9948 | 1.0008 | 1.0667 | 1.1287 |
| (0.375, 0.5, 0.5) | −2.1106 | −2.0420 | −1.9948 | 1.0007 | 1.0665 | 1.1300 |
| (0.375, 0.5, 0.25) | −2.1105 | −2.0422 | −1.9949 | 1.0007 | 1.0667 | 1.1282 |
| (0.375, 0.167, 0) | −2.1093 | −2.0201 | −2.0067 | 0.9816 | 1.0716 | 1.1230 |
| (0.375, 0.167, 0.25) | −2.1091 | −2.0198 | −2.0067 | 0.9816 | 1.0715 | 1.1215 |
| (0.375, 0.167, 0.5) | −2.1086 | −2.0197 | −2.0067 | 0.9816 | 1.0714 | 1.1232 |
| (0.375, 0.167, −0.25) | −2.1089 | −2.0203 | −2.0067 | 0.9816 | 1.0716 | 1.1247 |
| (0.375, 0.333, −0.25) | −2.1176 | −2.0345 | −2.0016 | 0.9895 | 1.0675 | 1.1291 |
| (0.375, 0.333, 0) | −2.1176 | −2.0344 | −2.0017 | 0.9895 | 1.0677 | 1.1271 |
| (0.375, 0.333, 0.5) | −2.1171 | −2.0342 | −2.0017 | 0.9896 | 1.0674 | 1.1280 |
| (0.375, 0.333, 0.25) | −2.1171 | −2.0342 | −2.0018 | 0.9896 | 1.0675 | 1.1261 |

BoltzTraP2 returned −1.9360 eV for the valence band's top and 0.9212 eV for the conduction band's bottom. Their difference is a gap of 2.857 eV, against 2.860 eV in the run that relaxed the cell, which had rVV10 and other settings. The gap is left as it is, with no hybrid's correction.

A series can swing between its points, so 40 further k-points beside the edges were calculated and kept out of the fit:

| k | V1 calculated | V1 fitted | C1 calculated | C1 fitted |
| --- | --- | --- | --- | --- |
| (0.004, −0.012, −0.011) | −1.9361 | −1.9361 | 0.9304 | 0.9304 |
| (−0.02, −0.009, 0.028) | −1.9362 | −1.9363 | 0.9306 | 0.9306 |
| (−0.012, 0.032, −0.071) | −1.9368 | −1.9369 | 0.9306 | 0.9306 |
| (−0.051, 0.059, 0.057) | −1.9397 | −1.9399 | 0.9331 | 0.9331 |
| (0.004, −0.012, 0.239) | −1.9362 | −1.9363 | 0.9305 | 0.9305 |
| (−0.02, −0.009, 0.278) | −1.9365 | −1.9365 | 0.9307 | 0.9307 |
| (−0.012, 0.032, 0.179) | −1.9368 | −1.9369 | 0.9306 | 0.9306 |
| (−0.051, 0.059, 0.307) | −1.9401 | −1.9402 | 0.9331 | 0.9331 |
| (0.004, −0.012, 0.489) | −1.9367 | −1.9367 | 0.9305 | 0.9305 |
| (−0.02, −0.009, −0.472) | −1.9368 | −1.9369 | 0.9307 | 0.9307 |
| (−0.012, 0.032, 0.429) | −1.9373 | −1.9373 | 0.9307 | 0.9307 |
| (−0.051, 0.059, −0.443) | −1.9405 | −1.9405 | 0.9332 | 0.9332 |
| (0.004, 0.322, −0.011) | −1.9589 | −1.9590 | 0.9236 | 0.9236 |
| (−0.02, 0.325, 0.028) | −1.9608 | −1.9612 | 0.9252 | 0.9252 |
| (−0.012, 0.365, −0.071) | −1.9613 | −1.9614 | 0.9234 | 0.9235 |
| (−0.051, 0.392, 0.057) | −1.9663 | −1.9671 | 0.9267 | 0.9267 |
| (0.004, 0.322, 0.239) | −1.9586 | −1.9586 | 0.9236 | 0.9236 |
| (−0.02, 0.325, 0.278) | −1.9605 | −1.9608 | 0.9251 | 0.9252 |
| (−0.012, 0.365, 0.179) | −1.9611 | −1.9612 | 0.9234 | 0.9235 |
| (−0.051, 0.392, 0.307) | −1.9660 | −1.9667 | 0.9266 | 0.9267 |
| (0.004, 0.488, −0.011) | −1.9620 | −1.9620 | 0.9212 | 0.9212 |
| (−0.02, 0.491, 0.028) | −1.9627 | −1.9627 | 0.9216 | 0.9216 |
| (−0.012, −0.468, −0.071) | −1.9620 | −1.9619 | 0.9213 | 0.9213 |
| (−0.051, −0.441, 0.057) | −1.9643 | −1.9641 | 0.9228 | 0.9228 |
| (0.004, 0.488, 0.239) | −1.9617 | −1.9617 | 0.9212 | 0.9212 |
| (−0.02, 0.491, 0.278) | −1.9621 | −1.9623 | 0.9217 | 0.9217 |
| (−0.012, −0.468, 0.179) | −1.9619 | −1.9618 | 0.9213 | 0.9213 |
| (−0.051, −0.441, 0.307) | −1.9639 | −1.9637 | 0.9228 | 0.9228 |
| (0.004, 0.488, 0.489) | −1.9614 | −1.9614 | 0.9212 | 0.9212 |
| (−0.02, 0.491, −0.472) | −1.9620 | −1.9621 | 0.9217 | 0.9216 |
| (−0.012, −0.468, 0.429) | −1.9614 | −1.9614 | 0.9213 | 0.9213 |
| (−0.051, −0.441, −0.443) | −1.9638 | −1.9636 | 0.9227 | 0.9228 |
| (0.129, −0.012, −0.011) | −1.9439 | −1.9439 | 0.9415 | 0.9415 |
| (0.105, −0.009, 0.028) | −1.9415 | −1.9416 | 0.9380 | 0.9380 |
| (0.113, 0.032, −0.071) | −1.9436 | −1.9433 | 0.9372 | 0.9372 |
| (0.074, 0.059, 0.057) | −1.9409 | −1.9409 | 0.9320 | 0.9321 |
| (0.129, −0.012, 0.239) | −1.9442 | −1.9442 | 0.9415 | 0.9415 |
| (0.105, −0.009, 0.278) | −1.9418 | −1.9420 | 0.9380 | 0.9380 |
| (0.113, 0.032, 0.179) | −1.9435 | −1.9434 | 0.9372 | 0.9372 |
| (0.074, 0.059, 0.307) | −1.9413 | −1.9412 | 0.9321 | 0.9321 |

Over all the bands, weighted by how near each level is to its edge, the root mean square miss is 0.4 meV. The series doesn't overshoot the calculated edges.

### Valleys and band edges

A valley is a minimum of a band's distance from the gap. Minima with a barrier of under 15 meV between them count as one valley, which is placed at a point of symmetry if it holds one, and its depth is that of its lowest point. These lie within 0.3 eV of their edge. Copies are those that symmetry makes, less any that are joined in that way, and more copies or bands hold more carriers at the same energy.

| Carriers | k | Depth (eV) | Copies | Bands |
| --- | --- | --- | --- | --- |
| holes | (0, 0, 0) | 0.000 | 1 | 1 |
| holes | (0, 0, 0.5) | 0.054 | 1 | 1 |
| holes | (0, 0, 0) | 0.124 | 1 | 1 |
| holes | (0, 0, 0) | 0.160 | 1 | 1 |
| holes | (0, 0, 0.5) | 0.239 | 1 | 1 |
| electrons | (0, 0.5, 0) | 0.000 | 1 | 1 |
| electrons | (0, 0.5, 0) | 0.132 | 1 | 1 |
| electrons | (0.5, 0, 0) | 0.198 | 1 | 1 |
| electrons | (0, 0, 0) | 0.225 | 1 | 1 |
| electrons | (0, 0.5, 0.5) | 0.239 | 1 | 1 |
| electrons | (0, 0.5, 0.5) | 0.299 | 1 | 1 |

The highest valence band is 0.07 eV wide among the calculated points, and the lowest conduction band 0.09 eV.

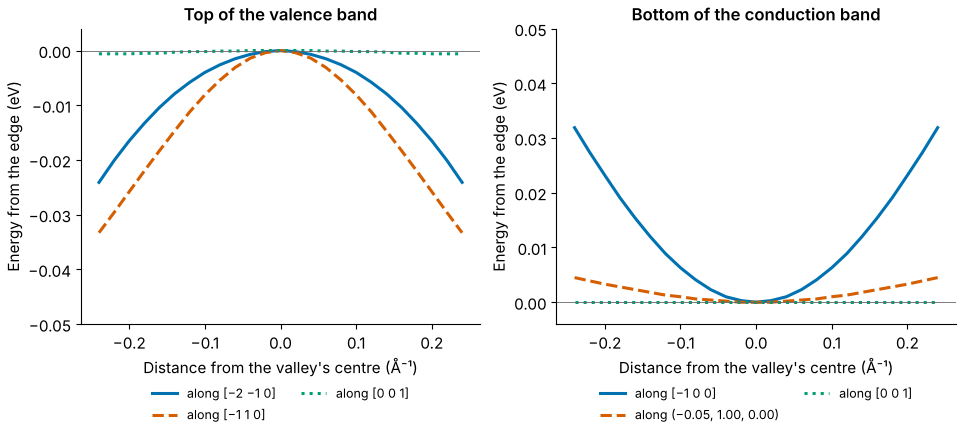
The interpolated bands of Dy3V3Pb2F32 (F1) near each edge, in r²SCAN, along the three principal axes of that side's conductivity. Thick lines are the band at the edge, and thin ones any of the next three that come into view. The two panels have their own scales.

The band at the holes' edge, in eV from that edge, through k = (0, 0, 0):

| Distance (Å⁻¹) | Along [−2 −1 0] | Along [−1 1 0] | Along [0 0 1] |
| --- | --- | --- | --- |
| −0.24 | −0.0241 | −0.0333 | −0.0006 |
| −0.22 | −0.0201 | −0.0296 | −0.0006 |
| −0.20 | −0.0165 | −0.0258 | −0.0006 |
| −0.18 | −0.0133 | −0.0220 | −0.0005 |
| −0.16 | −0.0104 | −0.0183 | −0.0005 |
| −0.14 | −0.0079 | −0.0147 | −0.0003 |
| −0.12 | −0.0058 | −0.0112 | −0.0002 |
| −0.10 | −0.0040 | −0.0081 | −0.0002 |
| −0.08 | −0.0026 | −0.0054 | −0.0001 |
| −0.06 | −0.0015 | −0.0031 | −0.0001 |
| −0.04 | −0.0007 | −0.0014 | 0.0000 |
| −0.02 | −0.0002 | −0.0004 | 0.0000 |
| 0.00 | 0.0000 | 0.0000 | 0.0000 |
| 0.02 | −0.0002 | −0.0004 | 0.0000 |
| 0.04 | −0.0007 | −0.0014 | 0.0000 |
| 0.06 | −0.0015 | −0.0031 | −0.0001 |
| 0.08 | −0.0026 | −0.0054 | −0.0001 |
| 0.10 | −0.0040 | −0.0081 | −0.0002 |
| 0.12 | −0.0058 | −0.0112 | −0.0002 |
| 0.14 | −0.0079 | −0.0147 | −0.0003 |
| 0.16 | −0.0104 | −0.0183 | −0.0005 |
| 0.18 | −0.0133 | −0.0220 | −0.0005 |
| 0.20 | −0.0165 | −0.0258 | −0.0006 |
| 0.22 | −0.0201 | −0.0296 | −0.0006 |
| 0.24 | −0.0241 | −0.0333 | −0.0006 |

Its rise is its mean move away from the gap at ±0.04 Å⁻¹, and a parabola has m/mₑ = 3.81 eV Å² × k² over that rise. These masses are the fitted series' at this one point, and the next section's average over all the warm carriers.

| Along | Rise (meV) | Mass (mₑ) |
| --- | --- | --- |
| [−2 −1 0] | 0.70 | 8.7 |
| [−1 1 0] | 1.40 | 4.4 |
| [0 0 1] | 0.00 | flat |

The band at the electrons' edge, in eV from that edge, through k = (0, 0.5, 0):

| Distance (Å⁻¹) | Along [−1 0 0] | Along (−0.05, 1.00, 0.00) | Along [0 0 1] |
| --- | --- | --- | --- |
| −0.24 | 0.0319 | 0.0045 | 0.0000 |
| −0.22 | 0.0274 | 0.0039 | 0.0000 |
| −0.20 | 0.0232 | 0.0033 | 0.0000 |
| −0.18 | 0.0191 | 0.0028 | 0.0000 |
| −0.16 | 0.0154 | 0.0023 | 0.0000 |
| −0.14 | 0.0120 | 0.0018 | 0.0000 |
| −0.12 | 0.0089 | 0.0013 | 0.0000 |
| −0.10 | 0.0063 | 0.0010 | 0.0000 |
| −0.08 | 0.0041 | 0.0006 | 0.0000 |
| −0.06 | 0.0023 | 0.0004 | 0.0000 |
| −0.04 | 0.0010 | 0.0002 | 0.0000 |
| −0.02 | 0.0003 | 0.0000 | 0.0000 |
| 0.00 | 0.0000 | 0.0000 | 0.0000 |
| 0.02 | 0.0003 | 0.0000 | 0.0000 |
| 0.04 | 0.0010 | 0.0002 | 0.0000 |
| 0.06 | 0.0023 | 0.0004 | 0.0000 |
| 0.08 | 0.0041 | 0.0006 | 0.0000 |
| 0.10 | 0.0063 | 0.0010 | 0.0000 |
| 0.12 | 0.0089 | 0.0013 | 0.0000 |
| 0.14 | 0.0120 | 0.0018 | 0.0000 |
| 0.16 | 0.0154 | 0.0023 | 0.0000 |
| 0.18 | 0.0191 | 0.0028 | 0.0000 |
| 0.20 | 0.0232 | 0.0033 | 0.0000 |
| 0.22 | 0.0274 | 0.0039 | 0.0000 |
| 0.24 | 0.0319 | 0.0045 | 0.0000 |

Its rises and masses are found in the same way.

| Along | Rise (meV) | Mass (mₑ) |
| --- | --- | --- |
| [−1 0 0] | 1.00 | 6.1 |
| (−0.05, 1.00, 0.00) | 0.20 | flat |
| [0 0 1] | 0.00 | flat |

### Effective masses

The mass that counts for conduction averages over every valley and band that the carriers occupy. With one time τ between collisions, σ = ne²τ/m, so the calculated σ/τ and n give the tensor 1/m without any knowledge of τ.

For holes at 300 K, BoltzTraP2 returned these densities and conductivities, with σ/τ in 10¹⁶ S/(m s):

| Fermi level into the band (eV) | Holes per cm³ | xx | xy | xz | yy | yz | zz |
| --- | --- | --- | --- | --- | --- | --- | --- |
| −0.300 | 1.04×10¹⁶ | 0.0014 | 0.0002 | 0.0000 | 0.0013 | 0.0000 | 0.0000 |
| −0.280 | 2.25×10¹⁶ | 0.0029 | 0.0004 | 0.0000 | 0.0028 | 0.0000 | 0.0000 |
| −0.260 | 4.88×10¹⁶ | 0.0064 | 0.0009 | 0.0000 | 0.0061 | 0.0000 | 0.0000 |
| −0.240 | 1.06×10¹⁷ | 0.0139 | 0.0020 | 0.0000 | 0.0132 | 0.0000 | 0.0000 |
| −0.220 | 2.29×10¹⁷ | 0.0301 | 0.0043 | 0.0000 | 0.0286 | 0.0000 | 0.0000 |
| −0.200 | 4.97×10¹⁷ | 0.0653 | 0.0094 | 0.0000 | 0.0620 | 0.0000 | 0.0001 |
| −0.180 | 1.08×10¹⁸ | 0.1416 | 0.0203 | 0.0000 | 0.1343 | 0.0000 | 0.0001 |
| −0.160 | 2.33×10¹⁸ | 0.3067 | 0.0441 | 0.0000 | 0.2908 | −0.0001 | 0.0003 |
| −0.140 | 5.05×10¹⁸ | 0.6639 | 0.0955 | 0.0000 | 0.6292 | −0.0001 | 0.0006 |
| −0.120 | 1.09×10¹⁹ | 1.4347 | 0.2068 | 0.0000 | 1.3589 | −0.0003 | 0.0012 |
| −0.100 | 2.36×10¹⁹ | 3.0891 | 0.4471 | 0.0001 | 2.9223 | −0.0007 | 0.0026 |
| −0.080 | 5.07×10¹⁹ | 6.6004 | 0.9634 | 0.0001 | 6.2277 | −0.0014 | 0.0055 |

Between those rows, the 1.0×10¹⁷ holes per cm³ of a net doping of 10¹⁷ have this σ/τ, in the same unit:

```
    0.013142     0.001890     0.000000
    0.001890     0.012475    -0.000003
    0.000000    -0.000003     0.000011
```

Dividing by ne²/mₑ = 0.2818, also in that unit, gives 1/m in 1/mₑ:

```
    0.04664     0.00671     0.00000
    0.00671     0.04427    -0.00001
    0.00000    -0.00001     0.00004
```

Its principal masses are 19 along [2 1 0], 26 along [−1 1 0] and over 30 along [0 0 1]. The conductivity mass of grains side by side is their harmonic mean, 33.0 mₑ, which says only that the band is flat and its carriers are localised. The Fermi level lies 0.241 eV from the edge, inside the gap, where one parabolic band of free electrons would hold 2.21×10¹⁵ per cm³. The density-of-states mass is therefore (1.00×10¹⁷/2.21×10¹⁵)^(2/3) = 12.7 mₑ.

With four different tenths of the k-points left out of the fit, though never the two at the edges, the conductivity mass is 33.02, 33.03, 33.20 and 33.16. Its largest change, 0.21 mₑ, is taken as the error from the sampling.

For electrons at 300 K, BoltzTraP2 returned these densities and conductivities, with σ/τ in 10¹⁶ S/(m s):

| Fermi level into the band (eV) | Electrons per cm³ | xx | xy | xz | yy | yz | zz |
| --- | --- | --- | --- | --- | --- | --- | --- |
| −0.297 | 1.20×10¹⁶ | 0.0031 | 0.0001 | 0.0000 | 0.0003 | 0.0000 | 0.0000 |
| −0.277 | 2.61×10¹⁶ | 0.0067 | 0.0003 | 0.0000 | 0.0006 | 0.0000 | 0.0000 |
| −0.257 | 5.66×10¹⁶ | 0.0145 | 0.0007 | 0.0000 | 0.0012 | 0.0000 | 0.0000 |
| −0.237 | 1.23×10¹⁷ | 0.0313 | 0.0015 | 0.0000 | 0.0026 | 0.0000 | 0.0000 |
| −0.217 | 2.66×10¹⁷ | 0.0679 | 0.0032 | 0.0000 | 0.0057 | 0.0000 | 0.0000 |
| −0.197 | 5.76×10¹⁷ | 0.1472 | 0.0068 | 0.0000 | 0.0123 | 0.0000 | 0.0000 |
| −0.177 | 1.25×10¹⁸ | 0.3190 | 0.0148 | 0.0000 | 0.0266 | 0.0000 | 0.0000 |
| −0.157 | 2.71×10¹⁸ | 0.6908 | 0.0320 | 0.0000 | 0.0576 | 0.0000 | 0.0000 |
| −0.137 | 5.86×10¹⁸ | 1.4943 | 0.0693 | 0.0001 | 0.1246 | 0.0000 | 0.0001 |
| −0.117 | 1.27×10¹⁹ | 3.2244 | 0.1492 | 0.0001 | 0.2690 | 0.0000 | 0.0001 |
| −0.097 | 2.72×10¹⁹ | 6.9212 | 0.3193 | 0.0003 | 0.5772 | 0.0000 | 0.0002 |
| −0.077 | 5.82×10¹⁹ | 14.6920 | 0.6733 | 0.0006 | 1.2251 | 0.0000 | 0.0005 |

Between those rows, the 1.0×10¹⁷ electrons per cm³ of a net doping of 10¹⁷ have this σ/τ, in the same unit:

```
    0.025554     0.001186     0.000001
    0.001186     0.002132     0.000000
    0.000001     0.000000     0.000001
```

Dividing by ne²/mₑ = 0.2818, also in that unit, gives 1/m in 1/mₑ:

```
    0.09068     0.00421     0.00000
    0.00421     0.00757     0.00000
    0.00000     0.00000     0.00000
```

Its principal masses are 11 along [1 0 0], over 30 along (−0.05, 1.00, 0.00) and over 30 along [0 0 1]. The conductivity mass of grains side by side is their harmonic mean, 30.5 mₑ, which says only that the band is flat and its carriers are localised. The Fermi level lies 0.242 eV from the edge, inside the gap, where one parabolic band of free electrons would hold 2.12×10¹⁵ per cm³. The density-of-states mass is therefore (1.00×10¹⁷/2.12×10¹⁵)^(2/3) = 13.1 mₑ.

With four different tenths of the k-points left out of the fit, though never the two at the edges, the conductivity mass is 30.54, 30.55, 30.53 and 30.54. Its largest change, 0.017 mₑ, is taken as the error from the sampling. BoltzTraP2's four fits and sums, for both carriers, took 27 s on 4 CPUs (Intel Xeon).

Hotter carriers reach further from the edge, where a band is no longer a parabola and other valleys begin:

| Carriers | T (K) | Lightest | Middle | Heaviest | Conductivity mass | Density-of-states mass |
| --- | --- | --- | --- | --- | --- | --- |
| holes | 300 | 19.1 | 25.9 | over 30 | over 30 | 12.7 |
| holes | 600 | over 30 | over 30 | over 30 | over 30 | 11.5 |
| holes | 900 | over 30 | over 30 | over 30 | over 30 | 10.4 |
| electrons | 300 | 11.0 | over 30 | over 30 | over 30 | 13.1 |
| electrons | 600 | 22.0 | over 30 | over 30 | over 30 | 9.97 |
| electrons | 900 | over 30 | over 30 | over 30 | over 30 | 8.98 |

### The undoped crystal

A band holds carriers as N = 2(m kT/2πħ²)^(3/2) levels at its edge would, with m the density-of-states mass above. Heat then excites nᵢ = √(N_c N_v) exp(−E_g/2kT) of each kind. The gap is 2.857 eV, as these bands have it, with no hybrid's correction, which may make nᵢ too high, and is kept at its value for atoms at rest.

| T (K) | N_c (per cm³) | N_v (per cm³) | E_g/2kT | nᵢ (per cm³) | Fermi level above the valence top (eV) |
| --- | --- | --- | --- | --- | --- |
| 300 | 1.18×10²¹ | 1.14×10²¹ | 55.26 | 0.00116 | 1.428 |
| 600 | 2.23×10²¹ | 2.76×10²¹ | 27.63 | 2.48×10⁹ | 1.434 |
| 900 | 3.51×10²¹ | 4.38×10²¹ | 18.42 | 3.92×10¹³ | 1.437 |

### Limits

A mass's error bar is its largest change when a tenth of the k-points is left out of the fit. That covers the sampling alone, and not the functional or the model. The 4f electrons are held in the core, so their levels and moments, which may trap or scatter carriers, are left out. No Boltzmann mobility is given for holes. The holes' conductivity mass is over 3 electron masses, so they would go only about an atomic spacing between collisions, and band transport doesn't describe them. No Boltzmann mobility is given for electrons. The electrons' conductivity mass is over 3 electron masses, so they would go only about an atomic spacing between collisions, and band transport doesn't describe them. Whether the crystal can be doped is a question for its defects.
